# Simulated properties of NaFeCuO2, polymorph S33

The nominal charges in NaFeCuO2 are Na +1, Fe +2, Cu +1 and O -2. A structure search gave the polymorphs and their orderings their names. “The learned potential” is the interatomic potential of that search. Our DFT code, like VASP, is a plane-wave DFT code. These logs supplement a report on the compound, whose other calculations supply the inputs that aren't derived here.

S33, an ordered state, as relaxed in r²SCAN+rVV10 with no U, in fractional coordinates:
Cm; a 30.188, b 3.000, c 15.660, α 90.0, β 104.4, γ 90.0
Na 2a 0.038 0.500 0.590
Na 2a 0.351 0.000 0.633
Na 2a 0.227 0.500 0.585
Na 2a 0.037 0.000 0.755
Na 2a 0.365 0.500 0.798
Na 2a 0.041 0.500 0.927
Na 2a 0.371 0.000 0.975
Na 2a 0.047 0.000 0.099
Na 2a 0.228 0.000 0.403
Na 2a 0.047 0.500 0.266
Na 2a 0.043 0.000 0.428
Na 2a 0.358 0.500 0.448
Fe 2a 0.445 0.500 0.605
Fe 2a 0.126 0.000 0.911
Fe 2a 0.450 0.000 0.773
Fe 2a 0.133 0.000 0.581
Fe 2a 0.456 0.500 0.944
Fe 2a 0.127 0.500 0.744
Fe 2a 0.458 0.000 0.111
Fe 2a 0.137 0.500 0.419
Fe 2a 0.453 0.500 0.274
Fe 2a 0.134 0.500 0.081
Fe 2a 0.448 0.000 0.438
Fe 2a 0.140 0.000 0.250
Cu 2a 0.227 0.500 0.005
Cu 2a 0.284 0.000 0.749
Cu 2a 0.221 0.500 0.755
Cu 2a 0.287 0.500 0.886
Cu 2a 0.225 0.000 0.879
Cu 2a 0.353 0.000 0.154
Cu 2a 0.290 0.000 0.017
Cu 2a 0.352 0.500 0.278
Cu 2a 0.287 0.500 0.145
Cu 2a 0.219 0.000 0.125
Cu 2a 0.287 0.000 0.268
Cu 2a 0.218 0.500 0.242
O 2a 0.484 0.000 0.676
O 2a 0.094 0.000 0.009
O 2a 0.163 0.500 0.983
O 2a 0.411 0.500 0.702
O 2a 0.488 0.500 0.845
O 2a 0.092 0.000 0.669
O 2a 0.169 0.500 0.657
O 2a 0.416 0.000 0.873
O 2a 0.484 0.500 0.511
O 2a 0.089 0.500 0.837
O 2a 0.162 0.000 0.818
O 2a 0.407 0.000 0.531
O 2a 0.495 0.500 0.187
O 2a 0.097 0.500 0.507
O 2a 0.177 0.000 0.493
O 2a 0.418 0.000 0.199
O 2a 0.489 0.000 0.350
O 2a 0.105 0.500 0.178
O 2a 0.301 0.500 0.680
O 2a 0.411 0.500 0.363
O 2a 0.494 0.000 0.017
O 2a 0.102 0.000 0.344
O 2a 0.178 0.500 0.324
O 2a 0.422 0.500 0.039
Na has 3 to 6 O at 2.20–2.58 Å; Fe has 4 to 6 O at 1.94–2.16 Å; Cu has 0 to 2 O at 1.88–2.85 Å (uncounted ones from 2.70); Cu–Cu contacts of 2.37–2.50 Å.
By those neighbours, the Na polyhedra share corners and edges with one another and form chains and sheets; the Fe polyhedra share corners and edges with one another and form sheets; the Cu polyhedra share corners with one another and form isolated groups and chains. All the bonds between cations and anions together form isolated groups and a three-dimensional network.

A calculation below may use another cell or other axes, or relax the structure again.

## Magnetism of NaFeCuO2, polymorph S33

These runs look for the magnetic ground state. They fix a Hubbard U, try several fillings of the open shells, and go on to compare spin orders where there are any to compare.

Starting structure, polymorph S33, as r²SCAN+rVV10 relaxed it
atoms  volume (Å³ an atom)
60     11.445

Our DFT code, linear response in r²SCAN+U, polymorph S33, in a first state, with U in = Fe 4.0 eV, cell repeated 1×1×1
Crystal: 60 atoms, lattice volume = 686.707 Å³
Fe (atom 36 and its equivalents): n₀ = 5.7314, χ₀ = -0.1774 eV⁻¹, χ = -0.1062 eV⁻¹, U = 3.784 eV
Fe (atom 37 and its equivalents): n₀ = 5.7541, χ₀ = -0.2039 eV⁻¹, χ = -0.1092 eV⁻¹, U = 4.248 eV
Fe (atom 38 and its equivalents): n₀ = 5.7400, χ₀ = -0.1772 eV⁻¹, χ = -0.1060 eV⁻¹, U = 3.790 eV
Fe (atom 39 and its equivalents): n₀ = 5.7467, χ₀ = -0.2029 eV⁻¹, χ = -0.1106 eV⁻¹, U = 4.113 eV
Fe (atom 40 and its equivalents): n₀ = 5.7437, χ₀ = -0.1755 eV⁻¹, χ = -0.1052 eV⁻¹, U = 3.803 eV
Fe (atom 41 and its equivalents): n₀ = 5.7591, χ₀ = -0.2169 eV⁻¹, χ = -0.1119 eV⁻¹, U = 4.322 eV
Fe (atom 42 and its equivalents): n₀ = 5.7395, χ₀ = -0.1790 eV⁻¹, χ = -0.1058 eV⁻¹, U = 3.868 eV
Fe (atom 43 and its equivalents): n₀ = 5.7482, χ₀ = -0.2016 eV⁻¹, χ = -0.1116 eV⁻¹, U = 3.997 eV
(the other sites' lines are left out, though they count in each element's mean)

Our DFT code, linear response in r²SCAN+U, polymorph S33, in the lowest state of the search below, with U in = Fe 4.33 eV, cell repeated 1×1×1
Crystal: 60 atoms, lattice volume = 686.707 Å³
Fe (atom 36 and its equivalents): n₀ = 5.7210, χ₀ = -0.1780 eV⁻¹, χ = -0.1085 eV⁻¹, U = 3.600 eV
Fe (atom 37 and its equivalents): n₀ = 5.7422, χ₀ = -0.1970 eV⁻¹, χ = -0.1109 eV⁻¹, U = 3.936 eV
Fe (atom 38 and its equivalents): n₀ = 5.7297, χ₀ = -0.1765 eV⁻¹, χ = -0.1084 eV⁻¹, U = 3.558 eV
Fe (atom 39 and its equivalents): n₀ = 5.7356, χ₀ = -0.2027 eV⁻¹, χ = -0.1118 eV⁻¹, U = 4.012 eV
Fe (atom 40 and its equivalents): n₀ = 5.7334, χ₀ = -0.1747 eV⁻¹, χ = -0.1076 eV⁻¹, U = 3.565 eV
Fe (atom 41 and its equivalents): n₀ = 5.7475, χ₀ = -0.2098 eV⁻¹, χ = -0.1139 eV⁻¹, U = 4.016 eV
Fe (atom 42 and its equivalents): n₀ = 5.7290, χ₀ = -0.1782 eV⁻¹, χ = -0.1081 eV⁻¹, U = 3.641 eV
Fe (atom 43 and its equivalents): n₀ = 5.7361, χ₀ = -0.1987 eV⁻¹, χ = -0.1139 eV⁻¹, U = 3.746 eV
(the other sites' lines are left out, though they count in each element's mean)



Occupation-matrix control in r²SCAN+U, polymorph S33, Fe with 6 electrons: 9 of 9 starts converged (the shell has 5 high-spin fillings), and the lowest 9 are listed
start                         above lowest (eV an ion)  gap (eV)  moments (μB)
↑ z2 xz yz x2-y2 xy, ↓ z2     0.0000                    0.00      O |m| 0.02 to 0.31 Fe |m| 3.25 to 4.07
↑ z2 xz yz x2-y2 xy, ↓ x2-y2  0.0000                    0.00      O |m| 0.02 to 0.31 Fe |m| 3.25 to 4.07
↑ z2 xz yz x2-y2 xy, ↓ xz     0.2867                    0.00      O |m| 0.01 to 0.31 Fe |m| 3.06 to 4.05
↑ z2 xz yz x2-y2 xy, ↓ xy     0.3775                    0.00      O |m| 0.00 to 0.30 Fe |m| 2.96 to 4.06
↑ z2 xz yz x2-y2 xy, ↓ yz     0.7619                    0.00      O |m| 0.00 to 0.20 Fe |m| 2.97 to 3.29
↑ z2 xz yz xy, ↓ xz xy        1.1983                    0.00      O |m| 0.00 to 0.12 Fe |m| 1.02 to 3.24
↑ z2 xz yz xy, ↓ yz xy        1.1998                    0.00      O |m| 0.00 to 0.12 Fe |m| 1.02 to 3.24
↑ z2 yz xy, ↓ z2 yz xy        1.3128                    0.00      O |m| 0.01 to 0.13 Fe |m| 0.02 to 1.33
↑ xz yz xy, ↓ xz yz xy        1.3418                    0.00      Fe |m| 0.05 to 1.07

Our DFT code, U-ramping in r²SCAN+U, polymorph S33 (some columns)
ramp step   1: up U = 0.0000 eV  F+E_penalty+E_count = -164924.47041668 eV  (n_scf = 66, accepted)
ramp step   2: up U = 0.2500 eV  F+E_penalty+E_count = -164923.31446971 eV  (n_scf = 30, accepted)
ramp step   3: up U = 0.5000 eV  F+E_penalty+E_count = -164922.17808020 eV  (n_scf = 38, accepted)
ramp step   4: up U = 1.0000 eV  F+E_penalty+E_count = -164919.96035878 eV  (n_scf = 41, accepted)
ramp step   5: up U = 1.5000 eV  F+E_penalty+E_count = -164917.81095043 eV  (n_scf = 47, accepted)
ramp step   6: up U = 2.2500 eV  F+E_penalty+E_count = -164914.70972939 eV  (n_scf = 86, accepted)
ramp step   7: up U = 3.0000 eV  F+E_penalty+E_count = -164911.73870042 eV  (n_scf = 32, accepted)
ramp step   8: up U = 3.7500 eV  F+E_penalty+E_count = -164908.89179169 eV  (n_scf = 33, accepted)
ramp step   9: up U = 4.3300 eV  F+E_penalty+E_count = -164906.77068626 eV  (n_scf = 57, rejected: om_jump)
ramp step  10: up U = 4.0400 eV  F+E_penalty+E_count = -164907.82171855 eV  (n_scf = 29, accepted)
ramp step  11: up U = 4.3300 eV  F+E_penalty+E_count = -164906.77068627 eV  (n_scf = 62, rejected: om_jump)
ramp step  12: up U = 4.1850 eV  F+E_penalty+E_count = -164907.29353901 eV  (n_scf = 57, accepted)
ramp step  13: up U = 4.3300 eV  F+E_penalty+E_count = -164906.77068625 eV  (n_scf = 90, accepted)

The routes to the ground state at that U, polymorph S33. Each is named for its start, which the run is free to leave. The fillings tried have the nominal charge's count of electrons, or one within an electron of it. Where none of them beat the state that the search began with, an element's lowest filling is that state's
route                          E (eV)         gap (eV)  moments (μB)
lowest of all                  -164907.83711  0.0       O |m| 0.01 to 0.31 Fe |m| 3.20 to 4.07
each element's lowest filling  -164907.72888  0.0       O |m| 0.02 to 0.31 Fe |m| 3.25 to 4.07
Our code's search              -164907.83711  0.0       O |m| 0.01 to 0.31 Fe |m| 3.20 to 4.07
U-ramping                      -164906.76596  0.0       O |m| 0.02 to 0.31 Fe |m| 1.72 to 4.07

Unlike fillings after relaxation of the cell and atoms in r²SCAN+U+D4, polymorph S33. The spin orders are calculated on filling 1
state      atoms  volume (Å³ an atom)  space group  E (eV)         gap (eV)  moments (μB)
filling 1  60     11.702               P1           -164912.99661  0.0       O |m| 0.06 to 0.30 Fe |m| 3.28 to 4.07 Cu |m| 0.01 to 0.12
filling 2  60     10.937               Cm           -164900.36314  0.0       O |m| 0.00 to 0.14 Fe |m| 0.95 to 3.27 Cu |m| 0.00 to 0.18
filling 3  60     11.743               P1           -164911.80371  0.0       O |m| 0.03 to 0.31 Fe |m| 2.78 to 4.04 Cu |m| 0.00 to 0.20

The same in HSE06+D4, polymorph S33
state      E (eV)         gap (eV)  moments (μB)
filling 1  -164713.99461  0.0       O |m| 0.03 to 0.33 Fe |m| 3.34 to 4.06
filling 3  -164701.04546  0.0       O |m| 0.01 to 0.30 Fe |m| 0.01 to 4.02 Cu |m| 0.00 to 0.21
filling 2  -164703.49842  0.0       O |m| 0.00 to 0.15 Fe |m| 0.92 to 3.35

The primitive cell to which the supercells and wavevectors below refer, and its spins, polymorph S33
a =   0.0010  -3.0212   0.0043  (Å; length 3.021)
b = -15.1654   1.5158   0.0386  (Å; length 15.241)
c =   3.9559   0.0206 -15.3348  (Å; length 15.837)
element  fractional position   moment (μB)
Fe       0.9438 0.8889 0.6028  +4.07
Fe       0.1288 0.2493 0.9086  +3.96
Fe       0.4494 0.8977 0.7714  +4.06
Fe       0.1297 0.2675 0.5828  +4.05
Fe       0.9572 0.9107 0.9424  +4.03
Fe       0.6263 0.2521 0.7440  +4.02
Fe       0.4604 0.9166 0.1092  +4.05
Fe       0.6327 0.2761 0.4194  +4.03
Fe       0.9545 0.9084 0.2722  +4.04
Fe       0.6403 0.2644 0.0753  +3.29
Fe       0.4476 0.8968 0.4363  +4.05
Fe       0.1404 0.2783 0.2529  +3.39

Collinear spin orders in r²SCAN+U, polymorph S33: the lowest 14 of 37, each against parallel spins in its own supercell (rows of the matrix on the primitive cell)
supercell    spins                     above parallel (meV a primitive cell)  gap (eV)
100/010/001  udduduuuuduu              -45.506                                0.00
100/010/001  uduudddudduu              -42.250                                0.00
100/010/001  uudddudduuud              -39.623                                0.00
100/010/001  uduuudduuduu              -34.853                                0.00
100/010/001  udududududud              -16.086                                0.00
100/010/001  uuududdddduu              -14.422                                0.00
100/010/001  uuuuuuuududu              2.425                                  0.00
100/020/001  ddddududdddddddddddddddd  4.910                                  0.00
100/020/001  ddudududdddddddddddddddd  10.902                                 0.00
100/010/001  uduuuduuuuuu              20.509                                 0.00
100/010/001  udduuududuud              21.942                                 0.00
100/010/001  udduuduududd              23.884                                 0.00
100/010/001  uududduududd              32.790                                 0.00
100/010/001  uuuuddduuddu              35.346                                 0.00

The order that is called the lowest from here on, polymorph S33
udduduuuuduu in 100/010/001

The lowest order after its own relaxation in r²SCAN+U+D4, polymorph S33
state         atoms  volume (Å³ an atom)  space group  E (eV)         gap (eV)  moments (μB)
lowest order  60     11.698               P1           -164913.02956  0.0       O |m| 0.06 to 0.30 Fe |m| 3.26 to 4.07 Cu |m| 0.00 to 0.12



Our DFT code, the lowest of the runs with spin–orbit coupling, polymorph S33. Fully relativistic potentials give this energy a zero of its own
Magnetization: |M| = 20.4874 μB,  M = (+20.4874, -0.0015, -0.0005) μB
E sigma→0 (E₀):  -164871.597662 eV
--- Hubbard shell moments (per corrected site; Tr N in electrons; μ in μ_B) ---
  shell 0 (Fe): Tr N=5.7091  μ_S=(+4.2494, +0.0000, +0.0000)  μ_L=(+0.0130, -0.0000, -0.0001)  μ=(+4.2625, -0.0000, -0.0000)
  shell 1 (Fe): Tr N=5.7353  μ_S=(-4.2140, +0.0000, +0.0001)  μ_L=(-0.0143, +0.0000, -0.0011)  μ=(-4.2283, +0.0000, -0.0010)
  shell 2 (Fe): Tr N=5.7203  μ_S=(-4.2390, +0.0000, +0.0000)  μ_L=(-0.0133, +0.0000, -0.0001)  μ=(-4.2522, +0.0000, -0.0001)
  shell 3 (Fe): Tr N=5.7228  μ_S=(+4.2367, -0.0000, +0.0001)  μ_L=(+0.0135, +0.0000, +0.0006)  μ=(+4.2503, +0.0000, +0.0007)
  shell 4 (Fe): Tr N=5.7240  μ_S=(-4.2347, +0.0000, +0.0000)  μ_L=(-0.0130, +0.0000, -0.0002)  μ=(-4.2478, +0.0000, -0.0002)
  (the other shells' lines are left out)

On the structure relaxed in HSE06+D4, polymorph S33 (60 atoms, P1, 11.559 Å³ an atom). The gaps are between the points of a coarse k-mesh, and so are upper limits
method and order          E (eV)         gap (eV)  net moment (μB)  moments (μB)
HSE06+D4, lowest order    -164700.06903  0.0       0.5              O |m| 0.00 to 0.14 Fe |m| 0.06 to 3.26
HSE06+D4, parallel spins  -164714.14997  0.0       57.5             O |m| 0.03 to 0.33 Fe |m| 3.28 to 4.06
runs in which some moments turned over or changed size, to under a third, and which so ended in another state than they started in: the first row
runs in which an ion fell to a lower spin than it had in that relaxation, so that their energies don't compare spin orders: the first row

The lowest order's own cell after that relaxation, and its moments over 0.3 μB, polymorph S33
a =   0.0036  -3.0120   0.0014  (Å; length 3.012)
b = -15.1358   1.5240   0.0286  (Å; length 15.212)
c =   3.9366   0.0025 -15.2218  (Å; length 15.723)
element  fractional position   moment (μB)
O        0.9865 0.9735 0.8423  -0.31
O        0.0940 0.1845 0.6689  +0.31
O        0.9829 0.9671 0.5111  +0.32
O        0.9948 0.9896 0.1853  +0.31
O        0.5997 0.1969 0.5101  +0.32
O        0.4191 0.8415 0.1996  +0.30
O        0.4884 0.9777 0.3499  +0.32
Fe       0.9436 0.8901 0.6034  +4.05
Fe       0.1326 0.2514 0.9110  -3.96
Fe       0.4482 0.8988 0.7718  -4.04
Fe       0.1358 0.2675 0.5830  +4.04
Fe       0.9547 0.9112 0.9425  -4.00
Fe       0.6303 0.2537 0.7449  +4.01
Fe       0.4576 0.9160 0.1103  +4.03
Fe       0.6403 0.2751 0.4200  +4.01
Fe       0.9527 0.9075 0.2734  +4.03
Fe       0.6508 0.2659 0.0770  -3.21
Fe       0.4472 0.8975 0.4371  +4.04
Fe       0.1402 0.2740 0.2519  +3.53

Our DFT code, HSE06+D4, polymorph S33: the lowest order once more, with slower mixing, since none of the final hybrid runs ended in it. It is on the structure that r²SCAN+U+D4 relaxed, at 500 eV and on a 4×1×1 k-mesh
Crystal: 60 atoms, lattice volume = 701.875 Å³
Magnetization: 20.5000 μB (346.2500 up, 325.7500 down)
Absolute magnetization: 57.1655 μB (∫|ρ↑−ρ↓|, with the PAW one-centre terms)
E sigma→0 (E₀):  -164714.058639 eV
gap on that mesh (eV): 0.000
element  moment in r²SCAN+U (μB)  in HSE06 (μB)
O        -0.28                    -0.31
O        +0.28                    +0.31
O        +0.29                    +0.32
O        +0.28                    +0.31
O        +0.29                    +0.32
O        +0.27                    +0.30
O        +0.29                    +0.32
Fe       +4.07                    +4.06
Fe       -3.96                    -3.95
Fe       -4.05                    -4.05
Fe       +4.04                    +4.04
Fe       -4.03                    -4.02
Fe       +4.02                    +4.02
Fe       +4.05                    +4.04
Fe       +4.03                    +4.01
Fe       +4.04                    +4.04
Fe       -3.26                    -3.23
Fe       +4.05                    +4.04
Fe       +3.39                    +3.47
this energy is below that of the earlier row "HSE06+D4, lowest order", so that run had converged to an excited state, and isn't the hybrid's ground state

### Limits

An order is the lowest only among the collinear ones that were tried, and on the one state of the open shells that they started from. Any temperature is for classical spins with fitted couplings. For an open f shell that isn't half filled, those leave out the shell's large anisotropy, and the temperature is no prediction.

## Charges and bonding of NaFeCuO2 in polymorph S33

It is one ordered structure, in space group Cm.

Bader's analysis divides space at the surfaces across which the electron density has no gradient, so that each nucleus has a basin. The basins were found in the density of all electrons, rebuilt from the projector-augmented waves, with the weights of Yu and Trinkle in critic2. The smooth valence density was then added up in them, since a grid can't resolve the cusps at the nuclei.

The cell has 60 atoms, and these vectors in Å, which fix the axes x, y and z and all fractional coordinates: a₁ = (0.0000, -2.9996, 0.0000); a₂ = (-15.0941, 1.4998, 0.0000); a₃ = (3.8967, 0.0000, -15.1671). The density is that of r²SCAN+rVV10 in VASP at 600 eV, on an 11×3×3 mesh of k-points, and is tabulated on a grid of 50×256×270 points. A Hubbard U − J of 2.7 eV on the d shell of Fe is added, as calculated in VASP for this composition, chosen within the range tried to match HSE06's moment, and the structure is kept as it was relaxed, without a U and with the relaxation's own spins. That relaxation ended with no gap. The spins are in the lowest collinear order that was found for a cell of 60 atoms, with opposed sublattices.

```
       N       E                     dE             d eps       ncg     rms          rms(c)
DAV:   1     0.171591757301E+05    0.17159E+05   -0.22396E+05 76544   0.377E+03
DAV:   2     0.501904095270E+04   -0.12140E+05   -0.11168E+05 79512   0.137E+03
DAV:   3     0.691272491278E+03   -0.43278E+04   -0.41096E+04114740   0.972E+02
DAV:   4    -0.377879429200E+03   -0.10692E+04   -0.96287E+03131168   0.601E+02
DAV:   5    -0.682231120679E+03   -0.30435E+03   -0.27398E+03133008   0.422E+02
DAV:   6    -0.782519100396E+03   -0.10029E+03   -0.96137E+02135848   0.239E+02    0.835E+01
DAV:   7    -0.551123198335E+03    0.23140E+03   -0.57733E+02132360   0.289E+02    0.449E+01
DAV:   8    -0.547709740534E+03    0.34135E+01   -0.19344E+02135944   0.160E+02    0.351E+01
DAV:   9    -0.547303348298E+03    0.40639E+00   -0.66294E+01134840   0.837E+01    0.292E+01
DAV:  10    -0.548398310534E+03   -0.10950E+01   -0.24891E+01134952   0.443E+01    0.264E+01
DAV:  11    -0.548928396946E+03   -0.53009E+00   -0.82586E+00131480   0.281E+01    0.228E+01
DAV:  12    -0.549416269318E+03   -0.48787E+00   -0.48257E+00114512   0.283E+01    0.146E+01
DAV:  13    -0.549614950305E+03   -0.19868E+00   -0.30367E+00122712   0.225E+01    0.750E+00
DAV:  14    -0.549612930518E+03    0.20198E-02   -0.17243E+00125512   0.173E+01    0.479E+00
DAV:  15    -0.549677595110E+03   -0.64665E-01   -0.56723E-01130976   0.792E+00    0.379E+00
DAV:  16    -0.549699287475E+03   -0.21692E-01   -0.22500E-01130832   0.728E+00    0.225E+00
DAV:  17    -0.549699545848E+03   -0.25837E-03   -0.98393E-02129240   0.449E+00    0.144E+00
DAV:  18    -0.549696417441E+03    0.31284E-02   -0.48757E-02122616   0.315E+00    0.101E+00
DAV:  19    -0.549695642812E+03    0.77463E-03   -0.30992E-02120232   0.235E+00    0.622E-01
DAV:  20    -0.549698666908E+03   -0.30241E-02   -0.14609E-02132088   0.135E+00    0.450E-01
DAV:  21    -0.549701297980E+03   -0.26311E-02   -0.59737E-03131624   0.682E-01    0.435E-01
DAV:  22    -0.549703664752E+03   -0.23668E-02   -0.30714E-03127840   0.658E-01    0.424E-01
DAV:  23    -0.549705330083E+03   -0.16653E-02   -0.16667E-03116320   0.401E-01    0.433E-01
DAV:  24    -0.549699191627E+03    0.61385E-02   -0.81638E-03110000   0.118E+00    0.418E-01
DAV:  25    -0.549696927855E+03    0.22638E-02   -0.37680E-03116048   0.603E-01    0.399E-01
DAV:  26    -0.549694944654E+03    0.19832E-02   -0.29496E-03106952   0.401E-01    0.323E-01
DAV:  27    -0.549690128323E+03    0.48163E-02   -0.30189E-02121152   0.272E+00    0.296E-01
DAV:  28    -0.549691706518E+03   -0.15782E-02   -0.67309E-03125248   0.589E-01    0.154E-01
DAV:  29    -0.549691578017E+03    0.12850E-03   -0.28702E-03114368   0.563E-01    0.167E-01
DAV:  30    -0.549691743439E+03   -0.16542E-03   -0.11313E-03103352   0.438E-01    0.950E-02
DAV:  31    -0.549691840481E+03   -0.97041E-04   -0.31383E-04 82448   0.162E-01    0.519E-02
DAV:  32    -0.549691807620E+03    0.32861E-04   -0.33029E-04 81960   0.281E-01    0.515E-02
DAV:  33    -0.549691850066E+03   -0.42446E-04   -0.82068E-05 58624   0.141E-01    0.297E-02
DAV:  34    -0.549691862031E+03   -0.11966E-04   -0.64548E-05 55464   0.109E-01
   1 F= -.54969186E+03 E0= -.54966586E+03  d E =-.520071E-01  mag=    19.9088
```

This is critic2's table, with the atoms in order of atomic number. Volumes are in bohr³, each of 0.14818 Å³. The last column has the valence electrons in each basin, and the columns cp, ncp and mult, which label the sites, aren't used. Nor are Pop and Lap, the sums of the whole density and its Laplacian, which the cusps spoil.

```
* Integrated atomic properties
# Integrable properties 1 to 4
# Id   cp   ncp   Name  Z   mult     Volume            Pop             Lap          electrons
  1    1    1      O    8   --   8.88899261E+01  9.35426500E+00 -6.13085106E-02  7.36428458E+00
  2    2    2      O    8   --   8.70810449E+01  9.34104557E+00  2.73317142E-01  7.35147416E+00
  3    3    3      O    8   --   7.19658932E+01  9.22809844E+00  7.49114673E-01  7.24376719E+00
  4    4    4      O    8   --   9.02235561E+01  9.34278549E+00 -1.87833890E-02  7.37099395E+00
  5    5    5      O    8   --   8.77069736E+01  9.36967734E+00 -1.29824475E-01  7.36351638E+00
  6    6    6      O    8   --   8.97513177E+01  9.35095229E+00 -6.81888455E-01  7.37046576E+00
  7    7    7      O    8   --   7.98877551E+01  9.27478598E+00  1.18227198E+00  7.30072258E+00
  8    8    8      O    8   --   8.98526651E+01  9.40533010E+00 -4.00031254E-01  7.38425006E+00
  9    9    9      O    8   --   9.04438940E+01  9.37218814E+00 -1.05042035E+00  7.36768515E+00
  10   10   10     O    8   --   8.74562651E+01  9.35644326E+00 -8.27191867E-01  7.36614424E+00
  11   11   11     O    8   --   7.29518920E+01  9.32918894E+00 -1.63995128E-01  7.25391175E+00
  12   12   12     O    8   --   1.00846018E+02  9.38395808E+00  6.27214598E-01  7.39922858E+00
  13   13   13     O    8   --   9.08214886E+01  9.36243248E+00  1.42207727E-02  7.37533980E+00
  14   14   14     O    8   --   9.07772497E+01  9.41514190E+00 -1.77460934E+00  7.36735081E+00
  15   15   15     O    8   --   1.00289627E+02  9.39742089E+00  8.59080978E-01  7.40226944E+00
  16   16   16     O    8   --   7.78973855E+01  9.29147330E+00 -9.46108936E-01  7.25984810E+00
  17   17   17     O    8   --   9.09388263E+01  9.34999242E+00  1.65817775E-01  7.36933670E+00
  18   18   18     O    8   --   8.97693397E+01  9.35219197E+00  4.78506186E-01  7.35900235E+00
  19   19   19     O    8   --   1.23509561E+02  9.33247311E+00  2.27527171E-01  7.32850749E+00
  20   20   20     O    8   --   8.12596956E+01  9.27995267E+00  1.17024663E+00  7.30064599E+00
  21   21   21     O    8   --   8.81396963E+01  9.35837059E+00 -1.48483776E-01  7.36844232E+00
  22   22   22     O    8   --   9.11626068E+01  9.49459775E+00 -2.55980291E-06  7.36600049E+00
  23   23   23     O    8   --   8.03680448E+01  9.35915670E+00  8.36280688E-02  7.35374366E+00
  24   24   24     O    8   --   8.64777962E+01  9.34721986E+00 -1.54324478E-01  7.33694382E+00
  25   25   25     Na   11  --   5.11118886E+01  1.01246840E+01 -1.55074563E-01  6.15005943E+00
  26   26   26     Na   11  --   6.41960446E+01  1.01545179E+01 -4.25015254E-01  6.16687160E+00
  27   27   27     Na   11  --   6.31234617E+01  1.00981846E+01 -1.46366910E+00  6.16835993E+00
  28   28   28     Na   11  --   4.89777808E+01  1.02020294E+01  2.02160674E-01  6.15423359E+00
  29   29   29     Na   11  --   5.32024886E+01  1.01366733E+01 -3.56238394E-01  6.18153864E+00
  30   30   30     Na   11  --   4.79093631E+01  1.01776567E+01 -1.46936819E-01  6.15753095E+00
  31   31   31     Na   11  --   5.48920259E+01  1.01444400E+01 -8.99704559E-02  6.19675677E+00
  32   32   32     Na   11  --   5.01396507E+01  1.01242552E+01 -6.88878799E-01  6.15199958E+00
  33   33   33     Na   11  --   7.94249928E+01  1.02223015E+01  3.89296890E-02  6.23739859E+00
  34   34   34     Na   11  --   5.14683472E+01  1.00856671E+01  1.40483914E-01  6.14949575E+00
  35   35   35     Na   11  --   5.20439976E+01  1.01391290E+01  6.96259647E-03  6.14892253E+00
  36   36   36     Na   11  --   7.05715279E+01  1.03658079E+01 -5.30392812E-01  6.20835600E+00
  37   37   37     Fe   26  --   5.23030486E+01  2.41442540E+01  1.21792909E+00  1.41182998E+01
  38   38   38     Fe   26  --   5.10575410E+01  2.37515347E+01 -3.45919135E-01  1.41233934E+01
  39   39   39     Fe   26  --   5.21082918E+01  2.31485786E+01  1.55436691E-01  1.41268541E+01
  40   40   40     Fe   26  --   5.25630998E+01  2.37409231E+01  1.58339992E-01  1.41397220E+01
  41   41   41     Fe   26  --   5.15723021E+01  2.36964541E+01  2.48175103E-01  1.41270547E+01
  42   42   42     Fe   26  --   5.12955524E+01  2.41735590E+01  5.22005070E-01  1.41381072E+01
  43   43   43     Fe   26  --   5.13232767E+01  2.52294873E+01  1.82046300E+00  1.41179984E+01
  44   44   44     Fe   26  --   5.31085725E+01  2.48772134E+01  1.04462133E+00  1.41540463E+01
  45   45   45     Fe   26  --   5.18820897E+01  2.43154017E+01 -2.87534008E-01  1.41273892E+01
  46   46   46     Fe   26  --   7.02196143E+01  2.49775191E+01 -6.54127284E-01  1.46597658E+01
  47   47   47     Fe   26  --   5.27049830E+01  2.32268922E+01 -2.04578680E-01  1.41375866E+01
  48   48   48     Fe   26  --   6.12421980E+01  2.38286645E+01  9.93675333E-02  1.44461198E+01
  49   49   49     Cu   29  --   7.56117350E+01  2.76913548E+01  8.46905835E-01  1.07880010E+01
  50   50   50     Cu   29  --   9.49852643E+01  2.93750695E+01  1.13853426E-01  1.06876737E+01
  51   51   51     Cu   29  --   8.25316836E+01  2.91892793E+01  6.04046215E-01  1.07013549E+01
  52   52   52     Cu   29  --   1.12841120E+02  2.81125867E+01  2.56410204E-01  1.12109240E+01
  53   53   53     Cu   29  --   7.54456384E+01  2.99260577E+01 -1.68124031E-01  1.07527012E+01
  54   54   54     Cu   29  --   9.43604050E+01  2.83365491E+01 -1.45248177E+00  1.07602759E+01
  55   55   55     Cu   29  --   9.58842334E+01  2.78928353E+01 -8.45807305E-04  1.10893456E+01
  56   56   56     Cu   29  --   9.37571209E+01  2.78324082E+01 -2.04926410E-02  1.08178104E+01
  57   57   57     Cu   29  --   7.79499741E+01  2.93993499E+01 -1.62729866E-01  1.09814299E+01
  58   58   58     Cu   29  --   8.80129532E+01  3.22649463E+01 -2.18070735E-01  1.10437354E+01
  59   59   59     Cu   29  --   1.78133625E+02  2.83417629E+01  7.28969392E-01  1.13867442E+01
  60   60   60     Cu   29  --   9.76993148E+01  2.84903206E+01 -3.07953056E-01  1.09682687E+01
------------------------------------------------------------------------------------------------
  Sum                            4.63412372E+03  9.82387491E+02  1.69803061E-12  5.52000001E+02
```

critic2 took 14.5 s, reading the grids included, with 16 threads (AMD EPYC).

The basins hold 552.000 of the cell's 552 valence electrons, and fill 686.71 of its 686.71 Å³. An atom's charge is the valence count that the calculation gives it, less the electrons N in its basin. Its radius is that of a sphere of the basin's volume.

The moments are sums of VASP's spin density in soft-edged spheres round the atoms, as large as can be without overlapping (radii O 0.85 Å, Fe 0.88 Å). They miss the spin between the spheres, so they can lie below VASP's projected moments.

| Site | Atoms | Fractional position | Valence | N | Charge (e) | Volume (Å³) | Radius (Å) | Moment in a sphere (μB) |
| --- | --- | --- | --- | --- | --- | --- | --- | --- |
| Na1 | 1 | 0.538 0.076 0.590 | 7 | 6.150 | +0.850 | 7.57 | 1.22 | 0.00 |
| Na2 | 1 | 0.351 0.703 0.633 | 7 | 6.167 | +0.833 | 9.51 | 1.31 | 0.00 |
| Na3 | 1 | 0.727 0.455 0.585 | 7 | 6.168 | +0.832 | 9.35 | 1.31 | 0.00 |
| Na4 | 1 | 0.037 0.075 0.755 | 7 | 6.154 | +0.846 | 7.26 | 1.20 | 0.00 |
| Na5 | 1 | 0.865 0.731 0.798 | 7 | 6.181 | +0.819 | 7.88 | 1.23 | 0.00 |
| Na6 | 1 | 0.541 0.083 0.927 | 7 | 6.157 | +0.843 | 7.10 | 1.19 | 0.00 |
| Na7 | 1 | 0.371 0.743 0.975 | 7 | 6.197 | +0.803 | 8.13 | 1.25 | 0.00 |
| Na8 | 1 | 0.047 0.094 0.099 | 7 | 6.152 | +0.848 | 7.43 | 1.21 | 0.00 |
| Na9 | 1 | 0.228 0.456 0.403 | 7 | 6.237 | +0.763 | 11.77 | 1.41 | 0.00 |
| Na10 | 1 | 0.547 0.095 0.266 | 7 | 6.149 | +0.851 | 7.63 | 1.22 | 0.00 |
| Na11 | 1 | 0.043 0.086 0.428 | 7 | 6.149 | +0.851 | 7.71 | 1.23 | 0.00 |
| Na12 | 1 | 0.858 0.716 0.448 | 7 | 6.208 | +0.792 | 10.46 | 1.36 | 0.00 |
| Fe1 | 1 | 0.945 0.890 0.605 | 16 | 14.118 | +1.882 | 7.75 | 1.23 | +3.98 |
| Fe2 | 1 | 0.126 0.251 0.911 | 16 | 14.123 | +1.877 | 7.57 | 1.22 | -3.94 |
| Fe3 | 1 | 0.450 0.900 0.773 | 16 | 14.127 | +1.873 | 7.72 | 1.23 | -3.97 |
| Fe4 | 1 | 0.133 0.267 0.581 | 16 | 14.140 | +1.860 | 7.79 | 1.23 | +3.95 |
| Fe5 | 1 | 0.956 0.912 0.944 | 16 | 14.127 | +1.873 | 7.64 | 1.22 | -3.97 |
| Fe6 | 1 | 0.627 0.253 0.744 | 16 | 14.138 | +1.862 | 7.60 | 1.22 | +3.94 |
| Fe7 | 1 | 0.458 0.915 0.111 | 16 | 14.118 | +1.882 | 7.61 | 1.22 | +3.97 |
| Fe8 | 1 | 0.637 0.275 0.419 | 16 | 14.154 | +1.846 | 7.87 | 1.23 | +3.94 |
| Fe9 | 1 | 0.953 0.906 0.274 | 16 | 14.127 | +1.873 | 7.69 | 1.22 | +3.96 |
| Fe10 | 1 | 0.634 0.269 0.081 | 16 | 14.660 | +1.340 | 10.41 | 1.35 | -3.59 |
| Fe11 | 1 | 0.448 0.896 0.438 | 16 | 14.138 | +1.862 | 7.81 | 1.23 | +3.95 |
| Fe12 | 1 | 0.140 0.280 0.250 | 16 | 14.446 | +1.554 | 9.08 | 1.29 | +3.68 |
| Cu1 | 1 | 0.727 0.455 0.005 | 11 | 10.788 | +0.212 | 11.20 | 1.39 | -0.02 |
| Cu2 | 1 | 0.284 0.567 0.749 | 11 | 10.688 | +0.312 | 14.08 | 1.50 | 0.00 |
| Cu3 | 1 | 0.721 0.443 0.755 | 11 | 10.701 | +0.299 | 12.23 | 1.43 | +0.03 |
| Cu4 | 1 | 0.787 0.573 0.886 | 11 | 11.211 | -0.211 | 16.72 | 1.59 | 0.00 |
| Cu5 | 1 | 0.225 0.449 0.879 | 11 | 10.753 | +0.247 | 11.18 | 1.39 | 0.00 |
| Cu6 | 1 | 0.353 0.706 0.154 | 11 | 10.760 | +0.240 | 13.98 | 1.49 | +0.02 |
| Cu7 | 1 | 0.290 0.581 0.017 | 11 | 11.089 | -0.089 | 14.21 | 1.50 | 0.00 |
| Cu8 | 1 | 0.852 0.705 0.278 | 11 | 10.818 | +0.182 | 13.89 | 1.49 | +0.02 |
| Cu9 | 1 | 0.787 0.574 0.145 | 11 | 10.981 | +0.019 | 11.55 | 1.40 | -0.02 |
| Cu10 | 1 | 0.219 0.437 0.125 | 11 | 11.044 | -0.044 | 13.04 | 1.46 | -0.04 |
| Cu11 | 1 | 0.287 0.573 0.268 | 11 | 11.387 | -0.387 | 26.40 | 1.85 | 0.00 |
| Cu12 | 1 | 0.718 0.437 0.242 | 11 | 10.968 | +0.032 | 14.48 | 1.51 | +0.03 |
| O1 | 1 | 0.484 0.968 0.676 | 6 | 7.364 | -1.364 | 13.17 | 1.47 | +0.09 |
| O2 | 1 | 0.094 0.189 0.009 | 6 | 7.351 | -1.351 | 12.90 | 1.46 | -0.27 |
| O3 | 1 | 0.663 0.326 0.983 | 6 | 7.244 | -1.244 | 10.66 | 1.37 | -0.22 |
| O4 | 1 | 0.911 0.821 0.702 | 6 | 7.371 | -1.371 | 13.37 | 1.47 | -0.10 |
| O5 | 1 | 0.988 0.977 0.845 | 6 | 7.364 | -1.364 | 13.00 | 1.46 | -0.29 |
| O6 | 1 | 0.092 0.183 0.669 | 6 | 7.370 | -1.370 | 13.30 | 1.47 | +0.29 |
| O7 | 1 | 0.669 0.338 0.657 | 6 | 7.301 | -1.301 | 11.84 | 1.41 | +0.26 |
| O8 | 1 | 0.416 0.832 0.873 | 6 | 7.384 | -1.384 | 13.31 | 1.47 | -0.28 |
| O9 | 1 | 0.984 0.967 0.511 | 6 | 7.368 | -1.368 | 13.40 | 1.47 | +0.29 |
| O10 | 1 | 0.589 0.179 0.837 | 6 | 7.366 | -1.366 | 12.96 | 1.46 | -0.09 |
| O11 | 1 | 0.162 0.324 0.818 | 6 | 7.254 | -1.254 | 10.81 | 1.37 | +0.10 |
| O12 | 1 | 0.407 0.813 0.531 | 6 | 7.399 | -1.399 | 14.94 | 1.53 | +0.28 |
| O13 | 1 | 0.995 0.989 0.187 | 6 | 7.375 | -1.375 | 13.46 | 1.48 | +0.28 |
| O14 | 1 | 0.597 0.195 0.507 | 6 | 7.367 | -1.367 | 13.45 | 1.48 | +0.30 |
| O15 | 1 | 0.177 0.353 0.493 | 6 | 7.402 | -1.402 | 14.86 | 1.53 | +0.27 |
| O16 | 1 | 0.418 0.836 0.199 | 6 | 7.260 | -1.260 | 11.54 | 1.40 | +0.28 |
| O17 | 1 | 0.489 0.977 0.350 | 6 | 7.369 | -1.369 | 13.48 | 1.48 | +0.30 |
| O18 | 1 | 0.605 0.209 0.178 | 6 | 7.359 | -1.359 | 13.30 | 1.47 | +0.10 |
| O19 | 1 | 0.801 0.603 0.680 | 6 | 7.329 | -1.329 | 18.30 | 1.63 | 0.00 |
| O20 | 1 | 0.911 0.822 0.363 | 6 | 7.301 | -1.301 | 12.04 | 1.42 | +0.26 |
| O21 | 1 | 0.494 0.988 0.017 | 6 | 7.368 | -1.368 | 13.06 | 1.46 | -0.11 |
| O22 | 1 | 0.102 0.203 0.344 | 6 | 7.366 | -1.366 | 13.51 | 1.48 | +0.29 |
| O23 | 1 | 0.678 0.356 0.324 | 6 | 7.354 | -1.354 | 11.91 | 1.42 | +0.21 |
| O24 | 1 | 0.922 0.844 0.039 | 6 | 7.337 | -1.337 | 12.81 | 1.45 | +0.09 |

For an error bar the charges were found again in r²SCAN+U with lighter settings: 500 eV, a 3×1×1 mesh, a grid of 48×216×216 points and no rVV10.

```
* Integrated atomic properties
# Integrable properties 1 to 4
# Id   cp   ncp   Name  Z   mult     Volume            Pop             Lap          electrons
  1    1    1      O    8   --   8.87428823E+01  9.46941627E+00  2.82939617E-01  7.36322268E+00
  2    2    2      O    8   --   8.70127125E+01  9.34812893E+00 -9.40735857E-01  7.35070216E+00
  3    3    3      O    8   --   7.19841910E+01  9.20442879E+00 -1.58374597E+00  7.23934360E+00
  4    4    4      O    8   --   9.01257168E+01  9.32768287E+00  8.80892897E-01  7.37184737E+00
  5    5    5      O    8   --   8.74798218E+01  9.32444873E+00 -5.29471491E+00  7.35914545E+00
  6    6    6      O    8   --   8.95928625E+01  9.31567463E+00  1.01816861E-01  7.36892486E+00
  7    7    7      O    8   --   7.95625941E+01  9.40849776E+00  5.05018095E-01  7.30049113E+00
  8    8    8      O    8   --   8.98754195E+01  9.36052732E+00  3.03674763E-01  7.38769225E+00
  9    9    9      O    8   --   9.02499847E+01  9.34765952E+00  9.40319406E-01  7.36608311E+00
  10   10   10     O    8   --   8.73272742E+01  9.33661223E+00 -1.27514903E+00  7.36425439E+00
  11   11   11     O    8   --   7.27810308E+01  9.26480262E+00  4.56239646E-02  7.25351056E+00
  12   12   12     O    8   --   1.00495399E+02  9.37568470E+00  3.81552036E-02  7.39971308E+00
  13   13   13     O    8   --   9.05862123E+01  9.33508722E+00  3.16801253E+00  7.37181893E+00
  14   14   14     O    8   --   9.06204045E+01  9.34426703E+00 -3.60011254E-01  7.36729668E+00
  15   15   15     O    8   --   1.00037397E+02  9.35138137E+00  4.57796600E-01  7.40362409E+00
  16   16   16     O    8   --   7.76495586E+01  9.26661241E+00 -1.15117015E-01  7.25767541E+00
  17   17   17     O    8   --   9.07371884E+01  9.33120780E+00 -4.67225185E-01  7.36685758E+00
  18   18   18     O    8   --   8.95928226E+01  9.34047473E+00 -4.04650104E-01  7.35299376E+00
  19   19   19     O    8   --   1.21317366E+02  9.34213229E+00  3.59076945E-01  7.32503205E+00
  20   20   20     O    8   --   8.08999512E+01  9.25329749E+00  1.09193716E+00  7.29955654E+00
  21   21   21     O    8   --   8.78835121E+01  9.31348060E+00 -8.45927327E-01  7.36134932E+00
  22   22   22     O    8   --   9.09799088E+01  9.36032244E+00  6.54763320E-02  7.36478574E+00
  23   23   23     O    8   --   8.03061096E+01  9.38591587E+00  1.70776836E-01  7.35556258E+00
  24   24   24     O    8   --   8.66921037E+01  9.30418872E+00 -6.21455687E+00  7.34002415E+00
  25   25   25     Na   11  --   5.11123209E+01  1.00201147E+01 -8.64984549E-02  6.14924913E+00
  26   26   26     Na   11  --   6.38702888E+01  1.03159360E+01 -5.35154296E-02  6.16462252E+00
  27   27   27     Na   11  --   6.27343934E+01  1.01005619E+01 -6.89264591E-01  6.16566962E+00
  28   28   28     Na   11  --   4.89794358E+01  1.03678249E+01 -2.56156409E-01  6.15361930E+00
  29   29   29     Na   11  --   5.31529383E+01  1.00492272E+01  2.54596585E-01  6.18022340E+00
  30   30   30     Na   11  --   4.78731480E+01  1.02509451E+01  1.20446229E+00  6.15689891E+00
  31   31   31     Na   11  --   5.48106056E+01  1.00589522E+01  9.11439241E-02  6.19327550E+00
  32   32   32     Na   11  --   5.01393584E+01  1.00794308E+01  2.10303999E-01  6.15023368E+00
  33   33   33     Na   11  --   7.95964866E+01  1.02111930E+01  3.91422784E-01  6.23857225E+00
  34   34   34     Na   11  --   5.14804011E+01  9.98343030E+00  3.05537865E-01  6.14843576E+00
  35   35   35     Na   11  --   5.20531236E+01  1.00226412E+01  2.63455696E-01  6.14810545E+00
  36   36   36     Na   11  --   7.11245136E+01  1.01752120E+01  1.89032746E-01  6.21157364E+00
  37   37   37     Fe   26  --   5.25746968E+01  2.29065571E+01 -9.82899193E-01  1.41195849E+01
  38   38   38     Fe   26  --   5.12502264E+01  2.35815793E+01  1.24931544E-01  1.41219238E+01
  39   39   39     Fe   26  --   5.23703601E+01  2.31198848E+01 -7.24216078E-02  1.41272794E+01
  40   40   40     Fe   26  --   5.29585772E+01  2.28959628E+01 -2.58745902E-01  1.41463878E+01
  41   41   41     Fe   26  --   5.18127778E+01  3.44914188E+01  8.34092265E+00  1.41270057E+01
  42   42   42     Fe   26  --   5.15165772E+01  2.40170151E+01  2.60259705E-01  1.41360375E+01
  43   43   43     Fe   26  --   5.16026086E+01  2.46253446E+01  6.42394242E-01  1.41196177E+01
  44   44   44     Fe   26  --   5.34111042E+01  2.29624044E+01  7.75651431E-02  1.41542431E+01
  45   45   45     Fe   26  --   5.21778043E+01  2.34777785E+01 -1.74970229E+00  1.41275423E+01
  46   46   46     Fe   26  --   7.04384327E+01  2.36790862E+01  5.69953973E-01  1.47593359E+01
  47   47   47     Fe   26  --   5.30231752E+01  2.28296405E+01  1.93792602E-02  1.41380268E+01
  48   48   48     Fe   26  --   6.18990372E+01  2.35866283E+01  1.86124178E-01  1.44510034E+01
  49   49   49     Cu   29  --   7.55091788E+01  3.29124632E+01  4.29143753E+00  1.07774593E+01
  50   50   50     Cu   29  --   9.58003496E+01  2.74401864E+01  4.37486103E-01  1.06895500E+01
  51   51   51     Cu   29  --   8.25018801E+01  2.75821077E+01  3.61302738E-01  1.06961704E+01
  52   52   52     Cu   29  --   1.12658551E+02  2.79784265E+01 -1.59801679E+00  1.11980830E+01
  53   53   53     Cu   29  --   7.53568141E+01  2.95549487E+01 -4.35397365E-01  1.07428806E+01
  54   54   54     Cu   29  --   9.45912019E+01  2.75062273E+01  2.25271013E+00  1.07659703E+01
  55   55   55     Cu   29  --   9.49203963E+01  2.79866229E+01  1.50142763E-01  1.10671504E+01
  56   56   56     Cu   29  --   9.39858830E+01  3.25799651E+01 -2.01421386E-01  1.08258423E+01
  57   57   57     Cu   29  --   7.78077044E+01  3.01019422E+01 -8.24274591E-01  1.09651462E+01
  58   58   58     Cu   29  --   8.85065364E+01  2.78651650E+01 -8.16420765E-01  1.10296002E+01
  59   59   59     Cu   29  --   1.79910367E+02  3.19825625E+01 -2.70047392E+00  1.14010430E+01
  60   60   60     Cu   29  --   9.75485578E+01  2.77706067E+01 -8.15839690E-01  1.09594748E+01
  61    --   --    ??   --  --   5.31487703E-01  1.65664515E-03  6.79884326E-03  1.65540216E-03
------------------------------------------------------------------------------------------------
  Sum                            4.63412372E+03  9.89083583E+02  5.96566199E-12  5.52000001E+02
```

critic2 took 7.6 s, reading the grids included, with 16 threads (AMD EPYC).

The error bar is the size of the change in each element's mean. It covers the settings, but neither the functional nor the choice of how to divide space.

| Element | First run (e) | Lighter settings (e) | ± |
| --- | --- | --- | --- |
| Na | +0.827 | +0.828 | 0.001 |
| Fe | +1.799 | +1.789 | 0.009 |
| Cu | +0.068 | +0.073 | 0.006 |
| O | -1.347 | -1.345 | 0.001 |

Hirshfeld's rule divides space otherwise. It shares the density at each point among the atoms in proportion to their free, neutral densities, and usually gives smaller charges. Here it was applied to the smooth valence density of the first run.

```
* Integrated atomic properties
# Integrable properties 1 to 4
# Id   cp   ncp   Name  Z   mult     Volume            Pop             Lap          electrons
  1    1    1      O    8   --   5.31800736E+01  8.34447822E+00 -2.47084089E+00  6.36055373E+00
  2    2    2      O    8   --   5.27859887E+01  8.34714077E+00 -2.39899619E+00  6.36372847E+00
  3    3    3      O    8   --   4.68997091E+01  8.28965763E+00 -2.25964310E+00  6.30881360E+00
  4    4    4      O    8   --   5.38104249E+01  8.33153553E+00 -2.46737010E+00  6.36559283E+00
  5    5    5      O    8   --   5.26538280E+01  8.35630467E+00 -2.47533120E+00  6.35633536E+00
  6    6    6      O    8   --   5.34252429E+01  8.34111026E+00 -2.45638006E+00  6.36663572E+00
  7    7    7      O    8   --   4.97499305E+01  8.30079047E+00 -2.31638645E+00  6.32992131E+00
  8    8    8      O    8   --   5.34081128E+01  8.39142425E+00 -2.45063900E+00  6.37611226E+00
  9    9    9      O    8   --   5.36499600E+01  8.35996524E+00 -2.47815810E+00  6.36150122E+00
  10   10   10     O    8   --   5.26248891E+01  8.35080194E+00 -2.43806751E+00  6.36668115E+00
  11   11   11     O    8   --   4.72197574E+01  8.38680350E+00 -2.28515826E+00  6.31451697E+00
  12   12   12     O    8   --   5.64609010E+01  8.36742008E+00 -2.42901678E+00  6.38798140E+00
  13   13   13     O    8   --   5.38365204E+01  8.35325318E+00 -2.45351592E+00  6.37194220E+00
  14   14   14     O    8   --   5.37150402E+01  8.40017793E+00 -2.47969061E+00  6.35847652E+00
  15   15   15     O    8   --   5.64790302E+01  8.37925897E+00 -2.44021784E+00  6.38925387E+00
  16   16   16     O    8   --   4.93423848E+01  8.34512424E+00 -2.28484785E+00  6.31668398E+00
  17   17   17     O    8   --   5.38967584E+01  8.34159340E+00 -2.46248513E+00  6.36686631E+00
  18   18   18     O    8   --   5.27623370E+01  8.31689128E+00 -2.47389000E+00  6.33070035E+00
  19   19   19     O    8   --   6.43280633E+01  8.44388550E+00 -1.90900396E+00  6.43797184E+00
  20   20   20     O    8   --   5.05634883E+01  8.31055131E+00 -2.32935114E+00  6.33426980E+00
  21   21   21     O    8   --   5.28385766E+01  8.34687723E+00 -2.46103158E+00  6.36300693E+00
  22   22   22     O    8   --   5.39112258E+01  8.48514936E+00 -2.47065674E+00  6.36249633E+00
  23   23   23     O    8   --   5.01123124E+01  8.35864750E+00 -2.34766841E+00  6.35666070E+00
  24   24   24     O    8   --   5.32570174E+01  8.37732788E+00 -2.32798004E+00  6.37361213E+00
  25   25   25     Na   11  --   8.17942805E+01  1.07571930E+01  1.70522627E+00  6.78565050E+00
  26   26   26     Na   11  --   1.16023751E+02  1.07632181E+01  1.42820903E+00  6.77539769E+00
  27   27   27     Na   11  --   1.12228444E+02  1.07185547E+01  1.44850258E+00  6.78644224E+00
  28   28   28     Na   11  --   7.80369797E+01  1.08408587E+01  1.68537976E+00  6.79667384E+00
  29   29   29     Na   11  --   8.70813730E+01  1.07804333E+01  1.49865959E+00  6.82223628E+00
  30   30   30     Na   11  --   7.61717270E+01  1.08194897E+01  1.66436183E+00  6.80322242E+00
  31   31   31     Na   11  --   9.18831634E+01  1.08168202E+01  1.43029117E+00  6.86491922E+00
  32   32   32     Na   11  --   7.97000000E+01  1.07572174E+01  1.66792612E+00  6.78852364E+00
  33   33   33     Na   11  --   1.25729759E+02  1.08088701E+01  1.16913539E+00  6.82180431E+00
  34   34   34     Na   11  --   8.25155370E+01  1.07159611E+01  1.69828324E+00  6.78285327E+00
  35   35   35     Na   11  --   8.32307689E+01  1.07677370E+01  1.70012277E+00  6.78052200E+00
  36   36   36     Na   11  --   1.25857286E+02  1.09814761E+01  1.18841677E+00  6.82249545E+00
  37   37   37     Fe   26  --   9.64106107E+01  2.55355151E+01  3.24806108E+00  1.54950276E+01
  38   38   38     Fe   26  --   9.18365297E+01  2.51643800E+01  3.41409073E+00  1.55199984E+01
  39   39   39     Fe   26  --   9.39891924E+01  2.45284337E+01  3.24667574E+00  1.54911465E+01
  40   40   40     Fe   26  --   9.56728439E+01  2.51243159E+01  3.28294295E+00  1.55087587E+01
  41   41   41     Fe   26  --   9.31596561E+01  2.50839353E+01  3.26471039E+00  1.54984127E+01
  42   42   42     Fe   26  --   9.16576711E+01  2.55773018E+01  3.38609227E+00  1.55254604E+01
  43   43   43     Fe   26  --   9.42603503E+01  2.66357578E+01  3.34030438E+00  1.55089074E+01
  44   44   44     Fe   26  --   9.65648106E+01  2.62508971E+01  3.21421418E+00  1.55133034E+01
  45   45   45     Fe   26  --   9.41590992E+01  2.57194664E+01  3.36511294E+00  1.55168076E+01
  46   46   46     Fe   26  --   1.00967771E+02  2.60331276E+01  2.45159776E+00  1.56989052E+01
  47   47   47     Fe   26  --   9.62303679E+01  2.46151013E+01  3.29796337E+00  1.55112946E+01
  48   48   48     Fe   26  --   9.75978603E+01  2.50386704E+01  2.80981718E+00  1.56394244E+01
  49   49   49     Cu   29  --   7.96433171E+01  2.78295966E+01  2.89796064E-01  1.09301573E+01
  50   50   50     Cu   29  --   9.55901357E+01  2.95394310E+01  2.61675349E-01  1.08608118E+01
  51   51   51     Cu   29  --   8.74029086E+01  2.93538207E+01  3.16022194E-01  1.08735075E+01
  52   52   52     Cu   29  --   9.57549142E+01  2.78986828E+01 -2.70038322E-01  1.10007681E+01
  53   53   53     Cu   29  --   8.01034083E+01  3.00849396E+01  2.80777995E-01  1.09157613E+01
  54   54   54     Cu   29  --   9.63551491E+01  2.84581572E+01  2.22741650E-01  1.08870728E+01
  55   55   55     Cu   29  --   9.08642407E+01  2.78119493E+01 -1.13956150E-01  1.10105802E+01
  56   56   56     Cu   29  --   9.54889437E+01  2.79224272E+01  2.25458910E-01  1.09140323E+01
  57   57   57     Cu   29  --   7.94783373E+01  2.94178558E+01  4.39436325E-03  1.10000228E+01
  58   58   58     Cu   29  --   8.44520684E+01  3.21852690E+01 -1.54982327E-01  1.09692253E+01
  59   59   59     Cu   29  --   1.03863985E+02  2.79717760E+01 -2.31650436E-01  1.10192291E+01
  60   60   60     Cu   29  --   9.14549105E+01  2.84526836E+01 -7.00099140E-02  1.09403294E+01
------------------------------------------------------------------------------------------------
  Sum                            4.63412372E+03  9.82387491E+02 -9.31769106E-11  5.52000001E+02
```

critic2 took 39.2 s, reading the grids included, with 16 threads (AMD EPYC).

| Element | Valence | Mean N | Hirshfeld charge (e) | Bader charge (e) |
| --- | --- | --- | --- | --- |
| Na | 7 | 6.803 | +0.197 | +0.827 |
| Fe | 16 | 15.536 | +0.464 | +1.799 |
| Cu | 11 | 10.943 | +0.057 | +0.068 |
| O | 6 | 6.359 | -0.359 | -1.347 |

The nominal charges are oxidation states that were assumed with the composition, and not calculated, so they need not be this structure's. Against them the mean Bader charges are Na +0.83 for +1 (83%), Fe +1.80 for +2 (90%), Cu +0.07 for +1 (7%) and O -1.35 for -2 (67%).

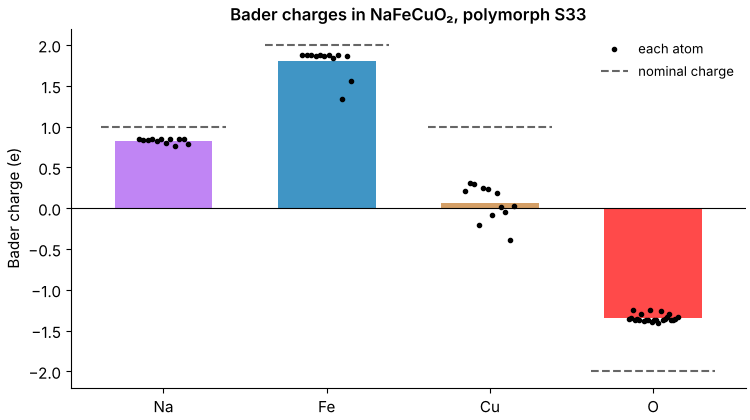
The Bader charge of each atom (dots) and each element's mean (bars), with the assumed nominal charges (dashed).

Neighbours are pairs with no third atom in the sphere that they span, and within 1.2 times either atom's nearest distance, with each distance scaled by the two covalent radii. A contact with under a fifth of the density of the densest one between the same elements is left out, as is one whose line dips twice. Along each pair's straight line the density of all electrons was interpolated, and its least value found. That lies close to the bond critical point of an unbent bond. It is low where closed shells touch, and higher where electrons are shared. Its place divides the distance into two radii.

| Pair | Distance (Å) | In the cell | Least density (e/Å³) | First radius (Å) | Second radius (Å) |
| --- | --- | --- | --- | --- | --- |
| Cu1–O3 | 1.879 | 1 | 0.733 | 0.92 | 0.96 |
| Cu5–O11 | 1.895 | 1 | 0.707 | 0.93 | 0.97 |
| Cu6–O16 | 1.906 | 1 | 0.684 | 0.93 | 0.97 |
| Cu3–O7 | 1.913 | 1 | 0.673 | 0.94 | 0.98 |
| Cu8–O20 | 1.936 | 1 | 0.638 | 0.95 | 0.99 |
| Cu12–O23 | 1.978 | 1 | 0.579 | 0.97 | 1.01 |
| Cu2–O19 | 1.998 | 2 | 0.572 | 0.98 | 1.02 |
| Fe10–O3 | 1.940 | 1 | 0.691 | 0.95 | 0.99 |
| Fe10–O18 | 1.953 | 1 | 0.672 | 0.96 | 1.00 |
| Fe2–O2 | 1.993 | 1 | 0.626 | 0.98 | 1.02 |
| Fe5–O24 | 2.003 | 1 | 0.614 | 0.98 | 1.02 |
| Fe12–O18 | 2.013 | 2 | 0.582 | 0.99 | 1.03 |
| Fe7–O24 | 2.019 | 2 | 0.585 | 0.99 | 1.03 |
| Fe2–O11 | 2.027 | 1 | 0.568 | 0.99 | 1.03 |
| Fe6–O11 | 2.028 | 2 | 0.565 | 0.99 | 1.03 |
| Fe11–O9 | 2.028 | 2 | 0.573 | 0.99 | 1.03 |
| Fe9–O16 | 2.029 | 2 | 0.569 | 0.99 | 1.03 |
| Fe7–O16 | 2.030 | 1 | 0.565 | 0.99 | 1.04 |
| Fe5–O5 | 2.035 | 1 | 0.564 | 1.00 | 1.04 |
| Fe6–O6 | 2.035 | 2 | 0.564 | 1.00 | 1.04 |
| Fe8–O22 | 2.035 | 2 | 0.565 | 1.00 | 1.04 |
| Fe3–O1 | 2.037 | 1 | 0.563 | 1.00 | 1.04 |
| Fe4–O7 | 2.039 | 2 | 0.552 | 1.00 | 1.04 |
| Fe2–O10 | 2.041 | 2 | 0.555 | 1.00 | 1.04 |
| Fe4–O14 | 2.041 | 2 | 0.556 | 1.00 | 1.04 |
| Fe8–O14 | 2.041 | 1 | 0.553 | 1.00 | 1.04 |
| Fe2–O3 | 2.043 | 2 | 0.545 | 1.00 | 1.04 |
| Fe3–O5 | 2.044 | 2 | 0.553 | 1.00 | 1.04 |
| Fe1–O4 | 2.047 | 1 | 0.547 | 1.00 | 1.04 |
| Fe9–O17 | 2.047 | 2 | 0.548 | 1.00 | 1.04 |
| Fe6–O10 | 2.048 | 1 | 0.546 | 1.00 | 1.04 |
| Fe5–O21 | 2.049 | 2 | 0.546 | 1.00 | 1.04 |
| Fe1–O1 | 2.052 | 2 | 0.542 | 1.01 | 1.05 |
| Fe11–O20 | 2.053 | 2 | 0.537 | 1.01 | 1.05 |
| Fe7–O21 | 2.055 | 1 | 0.537 | 1.01 | 1.05 |
| Fe11–O17 | 2.057 | 1 | 0.537 | 1.01 | 1.05 |
| Fe7–O13 | 2.059 | 2 | 0.534 | 1.01 | 1.05 |
| Fe1–O12 | 2.062 | 2 | 0.532 | 1.01 | 1.05 |
| Fe3–O4 | 2.063 | 2 | 0.530 | 1.01 | 1.05 |
| Fe12–O23 | 2.065 | 2 | 0.515 | 1.01 | 1.05 |
| Fe5–O8 | 2.071 | 2 | 0.519 | 1.01 | 1.06 |
| Fe9–O13 | 2.072 | 1 | 0.517 | 1.02 | 1.06 |
| Fe10–O2 | 2.076 | 2 | 0.505 | 1.02 | 1.06 |
| Fe4–O6 | 2.077 | 1 | 0.511 | 1.02 | 1.06 |
| Fe3–O8 | 2.078 | 1 | 0.514 | 1.02 | 1.06 |
| Fe1–O9 | 2.082 | 1 | 0.504 | 1.02 | 1.06 |
| Fe8–O15 | 2.084 | 2 | 0.504 | 1.02 | 1.06 |
| Fe6–O7 | 2.091 | 1 | 0.490 | 1.02 | 1.07 |
| Fe12–O22 | 2.097 | 1 | 0.483 | 1.03 | 1.07 |
| Fe9–O20 | 2.104 | 1 | 0.475 | 1.03 | 1.07 |
| Fe4–O15 | 2.126 | 1 | 0.460 | 1.04 | 1.08 |
| Fe8–O23 | 2.144 | 1 | 0.425 | 1.05 | 1.09 |
| Fe11–O12 | 2.155 | 1 | 0.430 | 1.06 | 1.10 |
| Cu10–Cu12 | 2.370 | 2 | 0.353 | 1.19 | 1.19 |
| Cu4–Cu5 | 2.373 | 2 | 0.352 | 1.19 | 1.19 |
| Cu1–Cu7 | 2.391 | 2 | 0.345 | 1.20 | 1.20 |
| Cu2–Cu3 | 2.424 | 2 | 0.328 | 1.21 | 1.21 |
| Cu3–Cu5 | 2.430 | 2 | 0.312 | 1.22 | 1.22 |
| Cu11–Cu9 | 2.449 | 2 | 0.306 | 1.22 | 1.22 |
| Cu6–Cu8 | 2.453 | 2 | 0.301 | 1.23 | 1.23 |
| Cu11–Cu8 | 2.460 | 2 | 0.309 | 1.23 | 1.23 |
| Cu1–Cu9 | 2.464 | 1 | 0.322 | 1.23 | 1.23 |
| Cu1–Cu10 | 2.469 | 2 | 0.291 | 1.23 | 1.23 |
| Cu3–Cu4 | 2.469 | 1 | 0.323 | 1.23 | 1.23 |
| Cu1–Cu5 | 2.470 | 2 | 0.296 | 1.24 | 1.24 |
| Cu6–Cu9 | 2.470 | 2 | 0.308 | 1.24 | 1.24 |
| Cu6–Cu7 | 2.489 | 1 | 0.307 | 1.24 | 1.24 |
| Cu8–Cu9 | 2.489 | 1 | 0.318 | 1.24 | 1.24 |
| Cu11–Cu12 | 2.501 | 2 | 0.289 | 1.25 | 1.25 |
| Cu10–Cu9 | 2.513 | 2 | 0.281 | 1.26 | 1.26 |
| Cu7–Cu9 | 2.516 | 2 | 0.284 | 1.26 | 1.26 |
| Cu4–Cu7 | 2.519 | 2 | 0.285 | 1.26 | 1.26 |
| Cu5–Cu7 | 2.549 | 1 | 0.293 | 1.27 | 1.27 |
| Cu2–Cu4 | 2.603 | 2 | 0.256 | 1.30 | 1.30 |
| Cu10–Cu11 | 2.636 | 1 | 0.246 | 1.32 | 1.32 |
| Cu12–Cu9 | 2.868 | 1 | 0.204 | 1.46 | 1.41 |
| Fe6–Cu3 | 2.819 | 1 | 0.159 | 1.35 | 1.47 |
| Fe12–Cu12 | 2.828 | 2 | 0.178 | 1.41 | 1.41 |
| Fe10–Cu10 | 2.883 | 2 | 0.165 | 1.41 | 1.47 |
| Fe10–Cu12 | 3.102 | 1 | 0.138 | 1.52 | 1.58 |
| Na7–O24 | 2.199 | 2 | 0.202 | 0.99 | 1.21 |
| Na6–O21 | 2.238 | 1 | 0.183 | 1.01 | 1.23 |
| Na8–O2 | 2.245 | 1 | 0.180 | 1.01 | 1.23 |
| Na5–O8 | 2.247 | 2 | 0.181 | 1.01 | 1.24 |
| Na6–O10 | 2.261 | 1 | 0.173 | 1.02 | 1.24 |
| Na9–O23 | 2.269 | 2 | 0.170 | 1.02 | 1.25 |
| Na12–O12 | 2.271 | 2 | 0.170 | 1.02 | 1.25 |
| Na5–O4 | 2.273 | 1 | 0.169 | 1.02 | 1.25 |
| Na4–O5 | 2.289 | 1 | 0.161 | 1.03 | 1.26 |
| Na4–O10 | 2.313 | 2 | 0.153 | 1.04 | 1.27 |
| Na10–O13 | 2.313 | 2 | 0.153 | 1.04 | 1.27 |
| Na3–O7 | 2.315 | 1 | 0.151 | 1.04 | 1.27 |
| Na5–O19 | 2.318 | 1 | 0.164 | 1.04 | 1.27 |
| Na1–O6 | 2.321 | 2 | 0.150 | 1.04 | 1.28 |
| Na4–O1 | 2.324 | 2 | 0.149 | 1.05 | 1.28 |
| Na6–O2 | 2.324 | 2 | 0.150 | 1.05 | 1.28 |
| Na10–O22 | 2.329 | 2 | 0.148 | 1.05 | 1.28 |
| Na11–O17 | 2.329 | 2 | 0.147 | 1.05 | 1.28 |
| Na12–O20 | 2.331 | 1 | 0.148 | 1.05 | 1.28 |
| Na7–O8 | 2.332 | 1 | 0.147 | 1.05 | 1.28 |
| Na8–O21 | 2.333 | 2 | 0.145 | 1.05 | 1.28 |
| Na1–O9 | 2.334 | 2 | 0.145 | 1.05 | 1.28 |
| Na6–O5 | 2.338 | 2 | 0.143 | 1.05 | 1.29 |
| Na8–O13 | 2.339 | 1 | 0.145 | 1.05 | 1.29 |
| Na9–O15 | 2.342 | 1 | 0.145 | 1.05 | 1.29 |
| Na11–O14 | 2.342 | 2 | 0.142 | 1.05 | 1.29 |
| Na3–O19 | 2.354 | 1 | 0.147 | 1.06 | 1.29 |
| Na3–O15 | 2.361 | 2 | 0.138 | 1.06 | 1.30 |
| Na4–O6 | 2.362 | 1 | 0.137 | 1.06 | 1.30 |
| Na1–O1 | 2.365 | 1 | 0.134 | 1.06 | 1.30 |
| Na2–O19 | 2.368 | 2 | 0.137 | 1.07 | 1.30 |
| Na2–O4 | 2.381 | 2 | 0.130 | 1.07 | 1.31 |
| Na8–O18 | 2.396 | 2 | 0.125 | 1.08 | 1.32 |
| Na11–O22 | 2.453 | 1 | 0.112 | 1.08 | 1.37 |
| Na10–O17 | 2.456 | 1 | 0.109 | 1.11 | 1.35 |
| Na10–O18 | 2.459 | 1 | 0.105 | 1.11 | 1.35 |
| Na11–O9 | 2.461 | 1 | 0.109 | 1.08 | 1.38 |
| Na1–O14 | 2.462 | 1 | 0.108 | 1.11 | 1.35 |
| Na2–O12 | 2.583 | 1 | 0.083 | 1.14 | 1.45 |
| Na7–Fe7 | 2.927 | 1 | 0.088 | 1.20 | 1.73 |
| Na6–Fe2 | 3.017 | 2 | 0.078 | 1.21 | 1.81 |
| Na12–Cu8 | 2.631 | 1 | 0.102 | 1.13 | 1.50 |
| Na7–Cu7 | 2.688 | 1 | 0.102 | 1.16 | 1.53 |
| Na3–Cu3 | 2.712 | 1 | 0.089 | 1.17 | 1.55 |
| Na5–Cu2 | 2.829 | 2 | 0.084 | 1.19 | 1.64 |
| Na9–Cu12 | 2.888 | 2 | 0.079 | 1.21 | 1.68 |
| Na7–Cu6 | 2.991 | 1 | 0.057 | 1.26 | 1.73 |
| Na7–Cu4 | 2.994 | 2 | 0.077 | 1.23 | 1.77 |
| Na5–Cu4 | 3.036 | 1 | 0.066 | 1.24 | 1.79 |
| Na2–Cu2 | 3.052 | 1 | 0.072 | 1.22 | 1.83 |
| Na9–Cu11 | 3.078 | 1 | 0.065 | 1.23 | 1.85 |
| Na2–Na5 | 2.924 | 2 | 0.039 | 1.43 | 1.49 |
| Na1–Na11 | 2.978 | 2 | 0.031 | 1.49 | 1.49 |
| Na10–Na11 | 2.978 | 2 | 0.032 | 1.49 | 1.49 |
| Na1–Na4 | 2.993 | 2 | 0.036 | 1.50 | 1.50 |
| Na1–Na1 | 3.000 | 1 | 0.038 | 1.50 | 1.50 |
| Na2–Na2 | 3.000 | 1 | 0.036 | 1.50 | 1.50 |
| Na3–Na3 | 3.000 | 1 | 0.027 | 1.50 | 1.50 |
| Na4–Na4 | 3.000 | 1 | 0.039 | 1.50 | 1.50 |
| Na5–Na5 | 3.000 | 1 | 0.040 | 1.50 | 1.50 |
| Na6–Na6 | 3.000 | 1 | 0.038 | 1.50 | 1.50 |
| Na7–Na7 | 3.000 | 1 | 0.045 | 1.50 | 1.50 |
| Na8–Na8 | 3.000 | 1 | 0.034 | 1.50 | 1.50 |
| Na9–Na9 | 3.000 | 1 | 0.037 | 1.50 | 1.50 |
| Na10–Na10 | 3.000 | 1 | 0.039 | 1.50 | 1.50 |
| Na11–Na11 | 3.000 | 1 | 0.038 | 1.50 | 1.50 |
| Na12–Na12 | 3.000 | 1 | 0.036 | 1.50 | 1.50 |
| Na10–Na8 | 3.012 | 2 | 0.034 | 1.51 | 1.51 |
| Na6–Na8 | 3.047 | 2 | 0.045 | 1.52 | 1.52 |
| Na4–Na6 | 3.066 | 2 | 0.043 | 1.53 | 1.53 |
| Na5–Na7 | 3.116 | 2 | 0.039 | 1.59 | 1.53 |
| Na3–Na9 | 3.223 | 2 | 0.033 | 1.58 | 1.64 |
| Na12–Na2 | 3.313 | 2 | 0.027 | 1.79 | 1.52 |

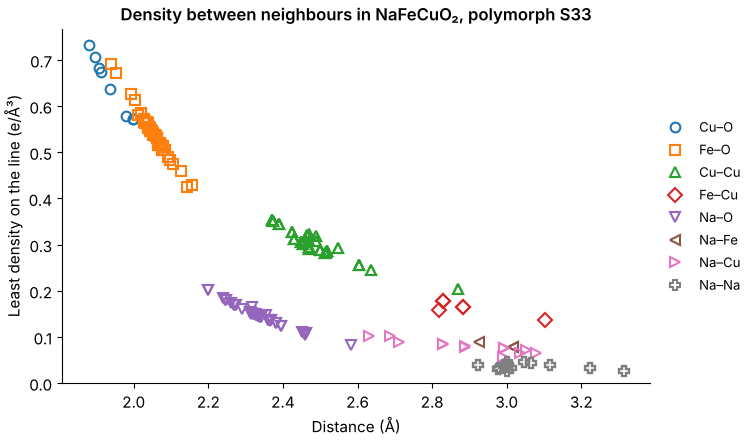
The least electron density on the straight line between each pair of neighbours, against their distance.

This is the density in e/Å³ along the densest contact of each pair of elements, against the share of the way from the first atom to the second.

| Share | Cu–O, 1.88 Å | Fe–O, 1.94 Å | Cu–Cu, 2.37 Å | Fe–Cu, 2.83 Å | Na–O, 2.20 Å | Na–Fe, 2.93 Å | Na–Cu, 2.63 Å | Na–Na, 3.05 Å |
| --- | --- | --- | --- | --- | --- | --- | --- | --- |
| 0.15 | 41.5 | 26.8 | 25.8 | 13.2 | 12.9 | 5.67 | 7.99 | 4.93 |
| 0.20 | 22.2 | 16.8 | 9.94 | 4.73 | 5.64 | 1.79 | 2.86 | 1.48 |
| 0.25 | 10.1 | 8.7 | 3.72 | 1.67 | 2.37 | 0.582 | 1.02 | 0.464 |
| 0.30 | 4.5 | 4.17 | 1.56 | 0.675 | 1.01 | 0.217 | 0.39 | 0.164 |
| 0.35 | 2.13 | 2.04 | 0.795 | 0.345 | 0.463 | 0.111 | 0.176 | 0.0756 |
| 0.40 | 1.16 | 1.12 | 0.499 | 0.229 | 0.255 | 0.0886 | 0.111 | 0.0517 |
| 0.45 | 0.808 | 0.764 | 0.382 | 0.188 | 0.202 | 0.0929 | 0.104 | 0.0461 |
| 0.50 | 0.734 | 0.692 | 0.353 | 0.178 | 0.234 | 0.107 | 0.128 | 0.0449 |
| 0.55 | 0.842 | 0.791 | 0.383 | 0.192 | 0.336 | 0.131 | 0.177 | 0.046 |
| 0.60 | 1.12 | 1.05 | 0.502 | 0.236 | 0.527 | 0.17 | 0.268 | 0.0515 |
| 0.65 | 1.6 | 1.51 | 0.803 | 0.352 | 0.864 | 0.256 | 0.468 | 0.0752 |
| 0.70 | 2.36 | 2.24 | 1.58 | 0.656 | 1.45 | 0.504 | 0.944 | 0.163 |
| 0.75 | 3.49 | 3.35 | 3.76 | 1.56 | 2.41 | 1.3 | 2.28 | 0.462 |
| 0.80 | 5.01 | 4.88 | 10 | 4.64 | 3.91 | 3.93 | 6.48 | 1.48 |
| 0.85 | 6.94 | 6.81 | 26 | 15.2 | 5.95 | 11.8 | 19.3 | 4.92 |

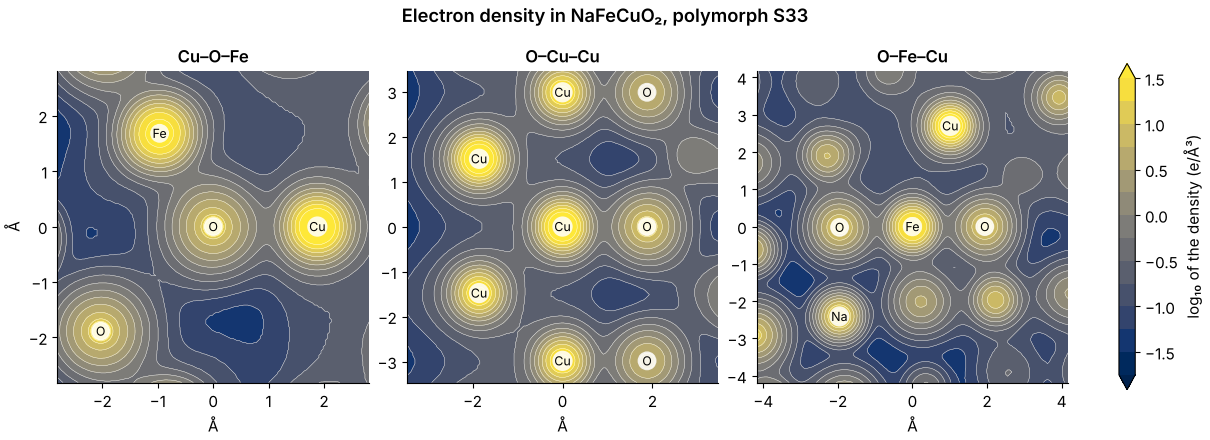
The density of all electrons in planes through Cu–O–Fe, O–Cu–Cu and O–Fe–Cu, with contours a quarter of a decade apart. Atoms within 0.35 Å of a plane are labelled.

The electron localisation function, ELF, is near 1 where electrons pair, 0.5 in a uniform gas, and near 0 between closed shells. It was found from the smooth valence orbitals, as the mean of the two spins', on a grid of 18×96×96 points, so it is only qualitative near a nucleus, and means nothing inside the cores. These are its values along the same lines.

| Share | Cu–O | Fe–O | Cu–Cu | Fe–Cu | Na–O | Na–Fe | Na–Cu | Na–Na |
| --- | --- | --- | --- | --- | --- | --- | --- | --- |
| 0.25 | 0.04 | 0.67 | 0.16 | 0.35 | 0.30 | 0.26 | 0.34 | 0.27 |
| 0.30 | 0.09 | 0.56 | 0.22 | 0.19 | 0.30 | 0.07 | 0.19 | 0.07 |
| 0.35 | 0.13 | 0.37 | 0.21 | 0.12 | 0.15 | 0.02 | 0.06 | 0.01 |
| 0.40 | 0.13 | 0.20 | 0.20 | 0.12 | 0.05 | 0.02 | 0.02 | 0.01 |
| 0.45 | 0.14 | 0.15 | 0.22 | 0.14 | 0.03 | 0.04 | 0.05 | 0.02 |
| 0.50 | 0.23 | 0.25 | 0.24 | 0.15 | 0.14 | 0.06 | 0.11 | 0.02 |
| 0.55 | 0.43 | 0.47 | 0.22 | 0.15 | 0.44 | 0.07 | 0.16 | 0.02 |
| 0.60 | 0.69 | 0.69 | 0.20 | 0.14 | 0.70 | 0.07 | 0.17 | 0.01 |
| 0.65 | 0.83 | 0.82 | 0.22 | 0.13 | 0.80 | 0.08 | 0.19 | 0.01 |
| 0.70 | 0.84 | 0.85 | 0.22 | 0.17 | 0.84 | 0.13 | 0.22 | 0.07 |
| 0.75 | 0.82 | 0.83 | 0.16 | 0.19 | 0.84 | 0.28 | 0.20 | 0.26 |

| Pair | Mean ELF where the density is least |
| --- | --- |
| Cu–O | 0.18 |
| Fe–O | 0.22 |
| Cu–Cu | 0.25 |
| Fe–Cu | 0.21 |
| Na–O | 0.03 |
| Na–Fe | 0.02 |
| Na–Cu | 0.04 |
| Na–Na | 0.02 |

Its maxima above 0.6 that lie over 0.45 Å from every nucleus mark bonding pairs, lone pairs, or the closed outer shell of an anion or a cation. One this close to a heavy atom can lie inside its core. In a void with almost no density the function is unreliable. Those over 0.5 Å beyond the nearest atom's covalent radius aren't listed. This is the highest beside each site.

| Nearest site | ELF | Fractional position | Distance (Å) | Next nearest | Its distance (Å) |
| --- | --- | --- | --- | --- | --- |
| O24 | 0.87 | 0.889 0.802 0.031 | 0.61 | Na7 | 1.82 |
| O10 | 0.86 | 0.556 0.135 0.823 | 0.64 | Na4 | 1.91 |
| O21 | 0.86 | 0.500 0.031 0.021 | 0.64 | Na6 | 1.82 |
| O1 | 0.86 | 0.500 0.010 0.688 | 0.62 | Na4 | 1.94 |
| O5 | 0.86 | 0.000 0.021 0.854 | 0.65 | Na4 | 1.93 |
| O4 | 0.86 | 0.889 0.781 0.698 | 0.59 | Na5 | 1.91 |
| O2 | 0.86 | 0.056 0.146 0.000 | 0.63 | Na8 | 1.90 |
| O13 | 0.86 | 0.000 0.031 0.198 | 0.62 | Na10 | 1.91 |
| O6 | 0.86 | 0.056 0.146 0.646 | 0.59 | Na1 | 1.87 |
| O17 | 0.86 | 0.500 0.021 0.365 | 0.64 | Na11 | 1.90 |
| O9 | 0.86 | 0.000 0.010 0.521 | 0.63 | Na1 | 1.95 |
| O14 | 0.86 | 0.556 0.156 0.490 | 0.58 | Na11 | 1.90 |
| O22 | 0.86 | 0.111 0.167 0.323 | 0.57 | Na10 | 1.87 |
| O8 | 0.86 | 0.389 0.792 0.865 | 0.59 | Na5 | 1.91 |
| O18 | 0.86 | 0.611 0.167 0.167 | 0.63 | Na8 | 1.94 |
| O12 | 0.86 | 0.389 0.771 0.521 | 0.62 | Na12 | 1.93 |
| O15 | 0.86 | 0.222 0.396 0.510 | 0.63 | Na3 | 1.92 |
| O19 | 0.86 | 0.833 0.646 0.688 | 0.63 | Na5 | 1.88 |
| O23 | 0.85 | 0.667 0.385 0.354 | 0.57 | Na9 | 1.83 |
| O7 | 0.85 | 0.500 0.333 0.635 | 0.59 | Fe4 | 1.52 |
| O3 | 0.85 | 0.500 0.312 0.958 | 0.61 | Fe2 | 1.46 |
| O11 | 0.85 | 0.333 0.312 0.802 | 0.59 | Fe6 | 1.47 |
| O16 | 0.85 | 0.556 0.844 0.229 | 0.61 | Fe9 | 1.50 |
| O20 | 0.85 | 0.722 0.823 0.375 | 0.60 | Fe11 | 1.59 |
| Na9 | 0.72 | 0.222 0.573 0.500 | 2.02 | Na2 | 2.49 |

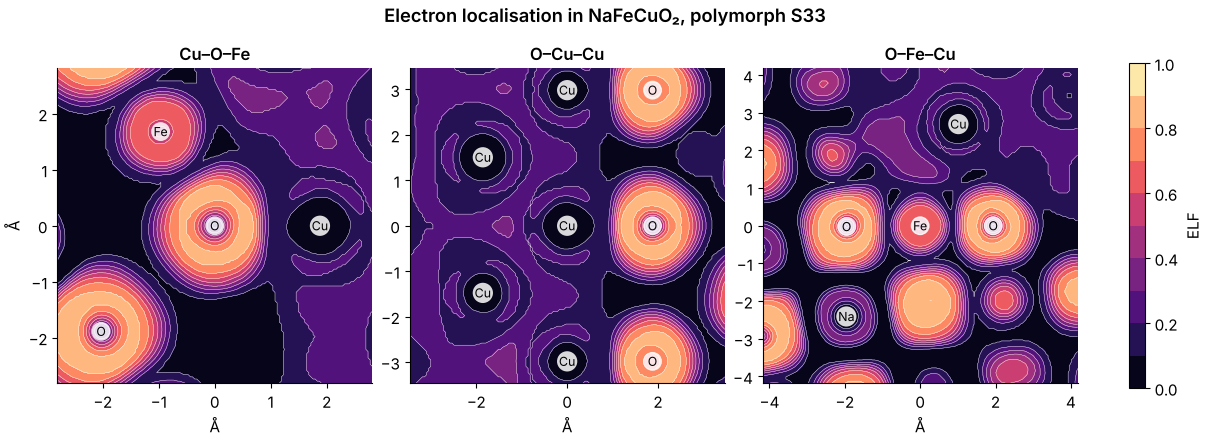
The electron localisation function of the valence electrons in planes through Cu–O–Fe, O–Cu–Cu and O–Fe–Cu. Atoms within 0.35 Å of a plane are labelled, and values inside their cores mean nothing. Any specks or ragged edges where the density is low are numerical noise.

VASP averages an electron's electrostatic energy in the smooth density over a small sphere round each nucleus. Between atoms of one element, a lower energy tends to bind the core electrons more tightly. It isn't a core level, which also feels exchange and correlation, and the true shape of the atom's own shells inside its sphere. So calculated core levels can split by more or less. These are VASP's values in eV, with the atoms in order of atomic number.

```
 average (electrostatic) potential at core
       1-119.1304       2-118.7435       3-119.5296       4-119.1081       5-119.0864
       6-119.1511       7-119.6091       8-119.0274       9-119.1410      10-119.0611
      11-119.5653      12-119.1383      13-118.9764      14-119.2009      15-119.0975
      16-119.3981      17-119.0742      18-119.4972      19-118.1520      20-119.5041
      21-118.9656      22-118.9374      23-119.3971      24-118.8886      25 -48.5019
      26 -48.7085      27 -48.9106      28 -48.2400      29 -48.5404      30 -47.9816
      31 -48.3648      32 -48.2922      33 -49.2019      34 -48.4600      35 -48.6050
      36 -49.1404      37 -93.9981      38 -93.6482      39 -93.9737      40 -93.9201
      41 -93.8173      42 -93.8166      43 -93.7085      44 -93.7715      45 -93.7976
      46 -92.5622      47 -93.9067      48 -92.6073      49 -59.5190      50 -59.1849
      51 -59.2253      52 -59.3882      53 -59.4788      54 -59.1859      55 -59.4173
      56 -59.2415      57 -59.5409      58 -59.3824      59 -59.2364      60 -59.4002
```

| Site | Energy at the core (eV) | Below the element's mean (eV) | Madelung potential of the Bader charges (V) | Of the nominal charges (V) |
| --- | --- | --- | --- | --- |
| Na1 | -48.502 | -0.08 | -10.82 | -49.65 |
| Na2 | -48.709 | +0.13 | -7.47 | -17.39 |
| Na3 | -48.911 | +0.33 | -8.15 | -10.86 |
| Na4 | -48.240 | -0.34 | -10.96 | -47.43 |
| Na5 | -48.540 | -0.04 | -7.04 | -9.84 |
| Na6 | -47.982 | -0.60 | -11.43 | -39.78 |
| Na7 | -48.365 | -0.21 | -6.36 | +8.35 |
| Na8 | -48.292 | -0.29 | -11.47 | -33.67 |
| Na9 | -49.202 | +0.62 | -5.93 | +5.77 |
| Na10 | -48.460 | -0.12 | -11.39 | -38.29 |
| Na11 | -48.605 | +0.03 | -10.89 | -45.77 |
| Na12 | -49.140 | +0.56 | -5.82 | -3.55 |
| Fe1 | -93.998 | +0.37 | -20.55 | -55.21 |
| Fe2 | -93.648 | +0.02 | -23.43 | -32.94 |
| Fe3 | -93.974 | +0.35 | -20.14 | -53.79 |
| Fe4 | -93.920 | +0.29 | -21.57 | -49.84 |
| Fe5 | -93.817 | +0.19 | -20.37 | -46.44 |
| Fe6 | -93.817 | +0.19 | -22.60 | -45.07 |
| Fe7 | -93.709 | +0.08 | -21.72 | -42.14 |
| Fe8 | -93.772 | +0.14 | -21.41 | -43.18 |
| Fe9 | -93.798 | +0.17 | -22.36 | -42.66 |
| Fe10 | -92.562 | -1.07 | -15.49 | -12.19 |
| Fe11 | -93.907 | +0.28 | -21.21 | -49.09 |
| Fe12 | -92.607 | -1.02 | -17.96 | -20.58 |
| Cu1 | -59.519 | +0.17 | -4.72 | +42.85 |
| Cu2 | -59.185 | -0.17 | -4.63 | +9.15 |
| Cu3 | -59.225 | -0.12 | -4.99 | +6.79 |
| Cu4 | -59.388 | +0.04 | +3.45 | +38.92 |
| Cu5 | -59.479 | +0.13 | -4.87 | +27.37 |
| Cu6 | -59.186 | -0.16 | -4.55 | +29.25 |
| Cu7 | -59.417 | +0.07 | +1.44 | +54.22 |
| Cu8 | -59.242 | -0.11 | -4.35 | +22.78 |
| Cu9 | -59.541 | +0.19 | -1.10 | +59.62 |
| Cu10 | -59.382 | +0.03 | -0.01 | +48.43 |
| Cu11 | -59.236 | -0.11 | +2.96 | +46.98 |
| Cu12 | -59.400 | +0.05 | -1.08 | +35.68 |
| O1 | -119.130 | -0.01 | +16.51 | -13.86 |
| O2 | -118.743 | -0.40 | +13.91 | +11.10 |
| O3 | -119.530 | +0.39 | +12.42 | +39.66 |
| O4 | -119.108 | -0.03 | +17.73 | +0.11 |
| O5 | -119.086 | -0.05 | +16.65 | -9.01 |
| O6 | -119.151 | +0.01 | +15.42 | -9.26 |
| O7 | -119.609 | +0.47 | +14.34 | +9.96 |
| O8 | -119.027 | -0.11 | +18.35 | +9.39 |
| O9 | -119.141 | 0.00 | +16.08 | -11.84 |
| O10 | -119.061 | -0.08 | +15.05 | -1.67 |
| O11 | -119.565 | +0.42 | +12.58 | +21.60 |
| O12 | -119.138 | 0.00 | +17.72 | +4.17 |
| O13 | -118.976 | -0.16 | +15.48 | -2.03 |
| O14 | -119.201 | +0.06 | +15.69 | -9.04 |
| O15 | -119.097 | -0.04 | +16.65 | +10.19 |
| O16 | -119.398 | +0.26 | +13.22 | +20.75 |
| O17 | -119.074 | -0.07 | +15.37 | -6.32 |
| O18 | -119.497 | +0.36 | +15.16 | +16.73 |
| O19 | -118.152 | -0.99 | +12.94 | +26.53 |
| O20 | -119.504 | +0.36 | +14.26 | +15.72 |
| O21 | -118.966 | -0.18 | +16.20 | -2.69 |
| O22 | -118.937 | -0.20 | +14.79 | +0.20 |
| O23 | -119.397 | +0.26 | +15.37 | +31.80 |
| O24 | -118.889 | -0.25 | +16.92 | +16.98 |

The Madelung potentials are Ewald sums over point charges at the other nuclei. A higher one binds electrons more tightly, but it leaves out the atom's own charge and the shapes of its neighbours, so it need not follow small shifts. Their energy, E = ½ Σ qV, is -8.73 eV per atom with the Bader charges and -9.87 with the nominal ones.

## Powder patterns and thermal motion of polymorph S33

DFT here is VASP in r²SCAN+rVV10.

The phonons here are calculated in the learned interatomic potential that was used for the structure search.

A powder pattern is how a laboratory would recognise the phase. The lines' places follow from the cell by Bragg's law, λ = 2d sin θ, and their strengths from the structure factor F = Σ f·exp(−2π² g·U·g)·exp(2πi g·r), summed over the atoms. Here g is the reciprocal vector of length 1/d, r an atom's place, U its tensor of mean square displacements, and f its scattering strength. For X-rays f starts at the atomic number and falls with sin θ/λ, and for neutrons it's a fixed length, which doesn't grow with the atomic number. Both come from standard tables for neutral, natural atoms. The wavelength is set to λ = 1.5406 Å (copper Kα₁) throughout.

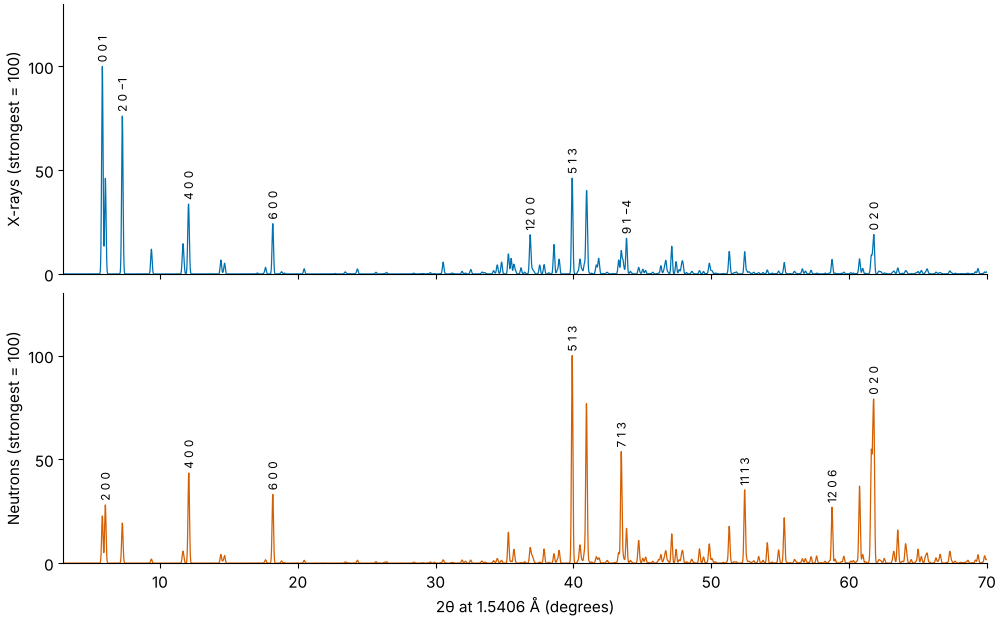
The calculated powder pattern of S33, for X-rays (top) and neutrons (bottom). Lines are given a full width of 0.12°, and some strong peaks are labelled, in the conventional cell of S33, by the reflection that adds the most at their top.

### Polymorph S33

DFT's static cell, in Cm, has a = 30.188, b = 3.000 and c = 15.660 Å, with α = 90.0°, β = 104.4° and γ = 90.0°. No thermal expansion could be calculated for it, so that cell is used, and a warm sample's lines would shift.

Its harmonic phonons in the learned potential aren't all real as interpolated, so no thermal factors are applied, and the lines at high angles are too strong.

#### The strongest X-ray line, worked through

For 0 0 1, d = 15.1671 Å, so 2θ = 5.82° and sin θ/λ = 0.0330 per Å. Each element's sum is over its atoms in the calculated cell of 60, and holds their phases.

| Element | f (electrons) | Sum, real part | Imaginary part |
| --- | --- | --- | --- |
| O | 7.91 | −1.150 | −1.677 |
| Na | 10.80 | −2.116 | −1.433 |
| Fe | 25.68 | −0.072 | 0.026 |
| Cu | 28.75 | 5.146 | 2.093 |

Adding f times each sum gives |F| = 118.6 electrons. The line's strength is |F|² times the number of equivalent reflections, 2, times the Lorentz and polarisation factor (1 + cos²2θ)/(sin²θ·cos θ) = 772.4. Neutrons have the same form without the factor 1 + cos²2θ.

#### Lines

From 2θ = 3.1° to 70°, 123 distinct reflections reach 1% of the strongest for X-rays or for neutrons. Reflections that overlap are listed apart.

| h k l | d (Å) | 2θ (°) | Equivalents | X-ray F (electrons) | X-ray strength (strongest = 100) | Neutron F (fm) | Neutron strength (strongest = 100) |
| --- | --- | --- | --- | --- | --- | --- | --- |
| 0 0 1 | 15.1671 | 5.82 | 2 | 118.6 | 100.0 | 24.7 | 22.7 |
| 2 0 0 | 14.6193 | 6.04 | 2 | 83.5 | 46.0 | 28.5 | 28.0 |
| 2 0 −1 | 12.1433 | 7.27 | 2 | 129.3 | 76.0 | 28.5 | 19.3 |
| 2 0 1 | 9.4195 | 9.38 | 2 | 66.1 | 11.9 | 11.8 | 2.0 |
| 0 0 2 | 7.5835 | 11.66 | 2 | 80.7 | 11.4 | 21.9 | 4.5 |
| 2 0 −2 | 7.5425 | 11.72 | 2 | 57.4 | 5.7 | 15.9 | 2.3 |
| 4 0 −1 | 7.3375 | 12.05 | 2 | 102.1 | 17.1 | 25.5 | 5.7 |
| 4 0 0 | 7.3096 | 12.10 | 2 | 111.1 | 20.1 | 67.6 | 39.5 |
| 2 0 2 | 6.1364 | 14.42 | 2 | 76.4 | 6.7 | 26.1 | 4.2 |
| 4 0 1 | 6.0246 | 14.69 | 2 | 68.3 | 5.1 | 24.7 | 3.6 |
| 6 0 −1 | 5.0173 | 17.66 | 2 | 65.1 | 3.2 | 20.0 | 1.6 |
| 6 0 0 | 4.8731 | 18.19 | 2 | 184.5 | 24.2 | 92.5 | 33.1 |
| 4 0 2 | 4.7098 | 18.83 | 2 | 40.6 | 1.1 | 17.0 | 1.0 |
| 6 0 1 | 4.3359 | 20.47 | 2 | 67.2 | 2.5 | 21.2 | 1.4 |
| 8 0 0 | 3.6548 | 24.33 | 2 | 78.0 | 2.4 | 25.0 | 1.4 |
| 10 0 0 | 2.9239 | 30.55 | 2 | 153.1 | 5.6 | 32.4 | 1.5 |
| 1 1 −2 | 2.8011 | 31.92 | 4 | 54.3 | 1.3 | 24.2 | 1.5 |
| 3 1 −2 | 2.7490 | 32.55 | 4 | 46.8 | 0.9 | 22.7 | 1.3 |
| 10 0 1 | 2.7468 | 32.57 | 2 | 77.9 | 1.3 | 13.0 | 0.2 |
| 3 1 2 | 2.6190 | 34.21 | 4 | 64.2 | 1.5 | 22.4 | 1.2 |
| 2 0 −6 | 2.6020 | 34.44 | 2 | 77.9 | 1.1 | 24.1 | 0.7 |
| 1 1 −3 | 2.5988 | 34.48 | 4 | 88.7 | 2.9 | 21.2 | 1.0 |
| 3 1 −3 | 2.5761 | 34.80 | 4 | 123.2 | 5.5 | 21.8 | 1.1 |
| 1 1 3 | 2.5416 | 35.28 | 4 | 165.7 | 9.6 | 82.6 | 14.9 |
| 0 0 6 | 2.5278 | 35.48 | 2 | 207.0 | 7.4 | 27.1 | 0.8 |
| 6 0 −6 | 2.5142 | 35.68 | 2 | 161.7 | 4.5 | 78.4 | 6.6 |
| 12 0 −1 | 2.5053 | 35.81 | 2 | 81.7 | 1.1 | 17.4 | 0.3 |
| 5 1 −3 | 2.4794 | 36.20 | 4 | 94.5 | 3.0 | 12.3 | 0.3 |
| 12 0 0 | 2.4365 | 36.86 | 2 | 327.1 | 17.0 | 80.0 | 6.5 |
| 5 1 2 | 2.4326 | 36.92 | 4 | 92.9 | 2.7 | 28.1 | 1.6 |
| 10 0 −5 | 2.4287 | 36.98 | 2 | 77.2 | 0.9 | 46.7 | 2.2 |
| 7 1 −2 | 2.4244 | 37.05 | 4 | 65.3 | 1.3 | 30.7 | 1.9 |
| 3 1 3 | 2.4190 | 37.14 | 4 | 57.9 | 1.1 | 19.2 | 0.7 |
| 2 0 6 | 2.3929 | 37.56 | 2 | 167.7 | 4.3 | 23.0 | 0.5 |
| 1 1 −4 | 2.3744 | 37.86 | 4 | 59.7 | 1.1 | 19.9 | 0.8 |
| 8 0 −6 | 2.3736 | 37.87 | 2 | 135.0 | 2.7 | 77.7 | 5.8 |
| 7 1 −3 | 2.3312 | 38.59 | 4 | 217.7 | 13.6 | 46.7 | 4.0 |
| 12 0 1 | 2.3171 | 38.83 | 2 | 104.4 | 1.5 | 39.6 | 1.4 |
| 5 1 −4 | 2.3094 | 38.97 | 4 | 158.1 | 7.0 | 58.0 | 6.1 |
| 5 1 3 | 2.2568 | 39.92 | 4 | 415.7 | 46.1 | 239.3 | 100.0 |
| 4 0 −7 | 2.2344 | 40.33 | 2 | 90.5 | 1.1 | 32.9 | 0.9 |
| 7 1 2 | 2.2274 | 40.46 | 4 | 140.2 | 5.1 | 65.2 | 7.2 |
| 2 0 −7 | 2.2251 | 40.51 | 2 | 123.9 | 2.0 | 45.1 | 1.7 |
| 9 1 −2 | 2.2191 | 40.62 | 4 | 91.4 | 2.1 | 29.1 | 1.4 |
| 3 1 4 | 2.2103 | 40.79 | 4 | 134.5 | 4.6 | 52.6 | 4.6 |
| 10 0 −6 | 2.2026 | 40.94 | 2 | 438.8 | 24.3 | 279.1 | 65.0 |
| 7 1 −4 | 2.2001 | 40.99 | 4 | 282.2 | 20.0 | 100.6 | 16.8 |
| 0 0 7 | 2.1667 | 41.65 | 2 | 159.4 | 3.1 | 45.0 | 1.6 |
| 3 1 −5 | 2.1642 | 41.70 | 4 | 75.6 | 1.4 | 31.5 | 1.6 |
| 9 1 −3 | 2.1581 | 41.82 | 4 | 163.7 | 6.5 | 30.6 | 1.5 |
| 14 0 −2 | 2.1555 | 41.88 | 2 | 95.8 | 1.1 | 33.4 | 0.9 |
| 14 0 0 | 2.0885 | 43.29 | 2 | 244.4 | 6.6 | 81.2 | 5.0 |
| 7 1 3 | 2.0800 | 43.47 | 4 | 221.6 | 10.8 | 188.4 | 53.3 |
| 5 1 4 | 2.0744 | 43.60 | 4 | 167.7 | 6.2 | 46.3 | 3.2 |
| 2 0 7 | 2.0699 | 43.70 | 2 | 120.8 | 1.6 | 40.8 | 1.2 |
| 9 1 −4 | 2.0627 | 43.86 | 4 | 281.5 | 17.1 | 106.4 | 16.7 |
| 7 1 −5 | 2.0504 | 44.13 | 4 | 75.9 | 1.2 | 30.1 | 1.3 |
| 9 1 2 | 2.0266 | 44.68 | 4 | 41.6 | 0.4 | 33.4 | 1.6 |
| 12 0 −6 | 2.0239 | 44.74 | 2 | 165.7 | 2.8 | 117.8 | 9.9 |
| 3 1 5 | 2.0114 | 45.04 | 4 | 104.1 | 2.2 | 39.9 | 2.2 |
| 14 0 1 | 2.0027 | 45.24 | 2 | 128.3 | 1.7 | 64.9 | 2.9 |
| 14 0 −5 | 1.9635 | 46.20 | 2 | 57.3 | 0.3 | 51.3 | 1.8 |
| 4 0 −8 | 1.9573 | 46.35 | 2 | 203.0 | 3.9 | 78.3 | 4.1 |
| 9 1 −5 | 1.9460 | 46.64 | 4 | 121.7 | 2.8 | 43.1 | 2.5 |
| 2 0 −8 | 1.9428 | 46.72 | 2 | 243.7 | 5.6 | 88.2 | 5.2 |
| 6 0 −8 | 1.9373 | 46.86 | 2 | 98.0 | 0.9 | 41.2 | 1.1 |
| 7 1 4 | 1.9265 | 47.14 | 4 | 268.7 | 13.3 | 103.4 | 13.9 |
| 11 1 −4 | 1.9144 | 47.45 | 4 | 181.1 | 5.9 | 71.6 | 6.6 |
| 9 1 3 | 1.9058 | 47.68 | 4 | 105.9 | 2.0 | 34.7 | 1.5 |
| 5 1 5 | 1.8996 | 47.85 | 4 | 139.9 | 3.5 | 49.1 | 3.1 |
| 7 1 −6 | 1.8972 | 47.91 | 4 | 90.4 | 1.4 | 38.3 | 1.9 |
| 0 0 8 | 1.8959 | 47.95 | 2 | 203.5 | 3.7 | 68.0 | 2.9 |
| 8 0 6 | 1.8724 | 48.58 | 2 | 99.4 | 0.8 | 49.6 | 1.5 |
| 14 0 −6 | 1.8522 | 49.15 | 2 | 137.4 | 1.6 | 105.9 | 6.8 |
| 11 1 2 | 1.8419 | 49.44 | 4 | 85.0 | 1.2 | 49.9 | 3.0 |
| 16 0 0 | 1.8274 | 49.86 | 2 | 200.9 | 3.3 | 114.1 | 7.7 |
| 11 1 −5 | 1.8269 | 49.88 | 4 | 105.4 | 1.8 | 33.7 | 1.3 |
| 2 0 8 | 1.8232 | 49.99 | 2 | 113.3 | 1.0 | 34.4 | 0.7 |
| 9 1 −6 | 1.8203 | 50.07 | 4 | 84.9 | 1.2 | 39.0 | 1.8 |
| 9 1 4 | 1.7794 | 51.30 | 4 | 249.4 | 9.4 | 118.9 | 16.0 |
| 7 1 5 | 1.7778 | 51.35 | 4 | 115.1 | 2.0 | 46.0 | 2.4 |
| 11 1 3 | 1.7439 | 52.43 | 4 | 272.1 | 10.7 | 179.7 | 35.3 |
| 4 0 −9 | 1.7397 | 52.56 | 2 | 111.7 | 0.9 | 46.2 | 1.2 |
| 2 0 −9 | 1.7236 | 53.09 | 2 | 107.9 | 0.8 | 46.3 | 1.1 |
| 10 0 6 | 1.7130 | 53.45 | 2 | 95.5 | 0.6 | 77.9 | 3.2 |
| 12 0 5 | 1.7039 | 53.76 | 2 | 65.3 | 0.3 | 44.6 | 1.0 |
| 16 0 −6 | 1.6946 | 54.07 | 2 | 166.4 | 1.9 | 137.7 | 9.9 |
| 15 1 −2 | 1.6712 | 54.89 | 4 | 99.8 | 1.3 | 78.2 | 6.2 |
| 15 1 −3 | 1.6599 | 55.30 | 4 | 195.2 | 4.9 | 146.2 | 21.4 |
| 7 1 6 | 1.6394 | 56.05 | 4 | 78.6 | 0.8 | 37.5 | 1.4 |
| 18 0 0 | 1.6244 | 56.62 | 2 | 198.4 | 2.4 | 64.3 | 2.0 |
| 14 0 −8 | 1.6184 | 56.84 | 2 | 142.6 | 1.2 | 55.3 | 1.5 |
| 16 0 −7 | 1.6080 | 57.25 | 2 | 168.7 | 1.7 | 79.1 | 3.0 |
| 13 1 3 | 1.5978 | 57.65 | 4 | 53.5 | 0.3 | 60.3 | 3.4 |
| 12 0 6 | 1.5699 | 58.77 | 2 | 353.3 | 6.9 | 243.2 | 27.0 |
| 10 0 7 | 1.5645 | 58.99 | 2 | 70.2 | 0.3 | 62.1 | 1.7 |
| 14 0 5 | 1.5495 | 59.62 | 2 | 114.1 | 0.7 | 83.2 | 3.1 |
| 15 1 2 | 1.5332 | 60.32 | 4 | 61.4 | 0.4 | 35.2 | 1.1 |
| 17 1 −3 | 1.5231 | 60.76 | 4 | 263.9 | 7.2 | 206.3 | 36.9 |
| 16 0 −8 | 1.5179 | 60.99 | 2 | 222.9 | 2.5 | 96.0 | 4.0 |
| 5 1 −9 | 1.5041 | 61.61 | 4 | 275.5 | 7.6 | 235.6 | 47.1 |
| 17 1 −4 | 1.5034 | 61.64 | 4 | 90.1 | 0.8 | 64.7 | 3.6 |
| 3 1 −9 | 1.5016 | 61.72 | 4 | 273.6 | 7.5 | 225.7 | 43.1 |
| 0 2 0 | 1.4998 | 61.81 | 2 | 578.0 | 16.6 | 388.8 | 63.9 |
| 1 1 −9 | 1.4836 | 62.56 | 4 | 62.5 | 0.4 | 51.9 | 2.2 |
| 4 2 0 | 1.4692 | 63.24 | 4 | 65.0 | 0.4 | 67.6 | 3.7 |
| 9 1 −9 | 1.4632 | 63.53 | 4 | 166.2 | 2.6 | 136.6 | 15.1 |
| 20 0 0 | 1.4619 | 63.59 | 2 | 108.4 | 0.5 | 61.5 | 1.5 |
| 1 1 9 | 1.4517 | 64.10 | 4 | 123.9 | 1.4 | 102.6 | 8.4 |
| 12 0 7 | 1.4499 | 64.19 | 2 | 140.3 | 0.9 | 97.8 | 3.8 |
| 14 0 6 | 1.4433 | 64.51 | 2 | 56.0 | 0.1 | 66.1 | 1.7 |
| 6 2 0 | 1.4334 | 65.01 | 4 | 114.7 | 1.2 | 92.5 | 6.7 |
| 20 0 −6 | 1.4290 | 65.24 | 2 | 165.2 | 1.2 | 76.5 | 2.3 |
| 11 1 −9 | 1.4232 | 65.54 | 4 | 81.1 | 0.6 | 56.6 | 2.5 |
| 20 0 1 | 1.4218 | 65.61 | 2 | 117.9 | 0.6 | 69.8 | 1.9 |
| 18 0 −8 | 1.4205 | 65.68 | 2 | 217.8 | 2.1 | 96.7 | 3.6 |
| 3 1 9 | 1.4085 | 66.31 | 4 | 95.9 | 0.8 | 56.1 | 2.4 |
| 19 1 −2 | 1.4028 | 66.61 | 4 | 68.2 | 0.4 | 70.3 | 3.7 |
| 19 1 −4 | 1.3899 | 67.32 | 4 | 123.1 | 1.3 | 85.1 | 5.4 |
| 5 1 9 | 1.3571 | 69.17 | 4 | 114.7 | 1.0 | 45.3 | 1.5 |
| 17 1 3 | 1.3539 | 69.35 | 4 | 176.6 | 2.4 | 67.5 | 3.3 |
| 14 0 7 | 1.3456 | 69.84 | 2 | 139.3 | 0.7 | 91.8 | 3.0 |
| 12 0 8 | 1.3431 | 70.00 | 2 | 161.0 | 1.0 | 70.1 | 1.7 |

### Limits

Texture, absorption, anomalous scattering and diffuse scattering are left out. No thermal factors or expansion could be calculated for S33, since too many of its interpolated phonons in the learned potential are imaginary. The neutron pattern is the nuclei's alone, with no magnetic lines. Fluorescence from Fe would raise the background at this wavelength (copper Kα₁).

Further known sources of error: a numerical error that none of the above covers.

## Optical properties of NaFeCuO2 in polymorph S33

It is one ordered structure, in space group Cm.

#### Set-up

The cell has 60 atoms, and these vectors in Å, which fix the axes x, y and z and all fractional coordinates: a₁ = (0.0000, -2.9996, 0.0000); a₂ = (-15.0941, 1.4998, 0.0000); a₃ = (3.8967, 0.0000, -15.1671). The ground state is that of r²SCAN+rVV10 in VASP, at 600 eV on an 11×3×3 mesh, with 552 valence electrons. A Hubbard U − J of 2.7 eV on the d shell of Fe is added, as calculated in VASP for this composition, chosen within the range tried to match HSE06's moment, and the structure is kept as it was relaxed, without a U and with the relaxation's own spins. That relaxation ended with no gap. The spins are in the lowest collinear order that was found for a cell of 60 atoms, with opposed sublattices.

```
       N       E                     dE             d eps       ncg     rms          rms(c)
DAV:   1     0.171591757301E+05    0.17159E+05   -0.22396E+05 76544   0.377E+03
DAV:   2     0.501904095270E+04   -0.12140E+05   -0.11168E+05 79512   0.137E+03
DAV:   3     0.691272491275E+03   -0.43278E+04   -0.41096E+04114740   0.972E+02
DAV:   4    -0.377879429196E+03   -0.10692E+04   -0.96287E+03131168   0.601E+02
DAV:   5    -0.682231120677E+03   -0.30435E+03   -0.27398E+03133008   0.422E+02
DAV:   6    -0.782519100395E+03   -0.10029E+03   -0.96137E+02135848   0.239E+02    0.835E+01
DAV:   7    -0.551124234611E+03    0.23139E+03   -0.57733E+02132360   0.289E+02    0.449E+01
DAV:   8    -0.547710974963E+03    0.34133E+01   -0.19345E+02135944   0.160E+02    0.351E+01
DAV:   9    -0.547303973162E+03    0.40700E+00   -0.66294E+01134848   0.837E+01    0.292E+01
DAV:  10    -0.548398867871E+03   -0.10949E+01   -0.24891E+01134984   0.443E+01    0.264E+01
DAV:  11    -0.548928923339E+03   -0.53006E+00   -0.82594E+00131512   0.281E+01    0.228E+01
DAV:  12    -0.549416751977E+03   -0.48783E+00   -0.48257E+00114472   0.283E+01    0.146E+01
DAV:  13    -0.549615473768E+03   -0.19872E+00   -0.30366E+00122704   0.225E+01    0.750E+00
DAV:  14    -0.549613467329E+03    0.20064E-02   -0.17253E+00125576   0.173E+01    0.479E+00
DAV:  15    -0.549678037425E+03   -0.64570E-01   -0.56679E-01130992   0.792E+00    0.379E+00
DAV:  16    -0.549699731892E+03   -0.21694E-01   -0.22500E-01130840   0.729E+00    0.225E+00
DAV:  17    -0.549699986795E+03   -0.25490E-03   -0.98311E-02129200   0.448E+00    0.144E+00
DAV:  18    -0.549696863162E+03    0.31236E-02   -0.48746E-02122600   0.315E+00    0.101E+00
DAV:  19    -0.549696085566E+03    0.77760E-03   -0.31020E-02120272   0.235E+00    0.622E-01
DAV:  20    -0.549699100096E+03   -0.30145E-02   -0.14592E-02132064   0.135E+00    0.449E-01
DAV:  21    -0.549701724821E+03   -0.26247E-02   -0.59649E-03131608   0.681E-01    0.435E-01
DAV:  22    -0.549704090929E+03   -0.23661E-02   -0.30696E-03127752   0.658E-01    0.423E-01
DAV:  23    -0.549705746716E+03   -0.16558E-02   -0.16601E-03116424   0.399E-01    0.432E-01
DAV:  24    -0.549699632775E+03    0.61139E-02   -0.81095E-03109880   0.117E+00    0.418E-01
DAV:  25    -0.549697308744E+03    0.23240E-02   -0.38710E-03115944   0.616E-01    0.398E-01
DAV:  26    -0.549695310018E+03    0.19987E-02   -0.30550E-03107808   0.409E-01    0.322E-01
DAV:  27    -0.549690623641E+03    0.46864E-02   -0.28966E-02121008   0.268E+00    0.290E-01
DAV:  28    -0.549692168132E+03   -0.15445E-02   -0.65406E-03125216   0.576E-01    0.152E-01
DAV:  29    -0.549692037851E+03    0.13028E-03   -0.28830E-03114088   0.564E-01    0.165E-01
DAV:  30    -0.549692203135E+03   -0.16528E-03   -0.11758E-03103104   0.446E-01    0.925E-02
DAV:  31    -0.549692294424E+03   -0.91289E-04   -0.28726E-04 83616   0.154E-01    0.511E-02
DAV:  32    -0.549692265597E+03    0.28828E-04   -0.29342E-04 78360   0.270E-01    0.502E-02
DAV:  33    -0.549692306392E+03   -0.40796E-04   -0.78747E-05 57688   0.139E-01    0.290E-02
DAV:  34    -0.549692317494E+03   -0.11102E-04   -0.70853E-05 55992   0.112E-01
   1 F= -.54969232E+03 E0= -.54966631E+03  d E =-.520077E-01  mag=    19.9090
```

Its density was then held while many empty bands were found on other meshes. ε₂ is the sum of the squared dipoles of all the vertical transitions at each energy, broadened by Gaussians of 0.2 eV, and ε₁ follows from it by the Kramers–Kronig relation. This treats electrons and holes as independent, so it has no excitons, no local fields and no transitions that need a phonon. These are the optical run's main settings.

```
ENCUT = 600
NBANDS = 485
ISMEAR = 0
SIGMA = 0.2
ISPIN = 2
LDAU = True
LDAUL = -1 -1 2 -1
LDAUU = 0.0 0.0 2.7 0.0
METAGGA = R2SCAN
LUSE_VDW = True
BPARAM = 11.95
CPARAM = 0.0093
ICHARG = 11
LOPTICS = True
OMEGAMAX = 120
NEDOS = 12001
CSHIFT = 0.01
```

#### Convergence

Bands cross the Fermi level, so there is no gap, and the free electrons screen light with a plasma energy ωp, which their velocities at the Fermi level set. A run is complete up to its top band's lowest level, measured from the Fermi level, and VASP rounds the number of bands up to suit its processors.

On the 2×2×2 mesh VASP gives this tensor of ωp², in eV²:

```
 plasma frequency squared (from intraband transitions)
       0.000      -0.000      -0.000
      -0.000       0.000       0.000
      -0.000       0.000       0.000
```

On the 3×2×2 mesh VASP gives this tensor of ωp², in eV²:

```
 plasma frequency squared (from intraband transitions)
       0.004       0.000       0.002
       0.000       0.686       0.000
       0.002       0.000       0.008
```

On the 4×2×2 mesh VASP gives this tensor of ωp², in eV²:

```
 plasma frequency squared (from intraband transitions)
       0.000      -0.000      -0.000
      -0.000       3.041       0.000
      -0.000       0.000       0.000
```

| Mesh | Distinct points | Bands | Complete to (eV) | ωp² along x (eV²) | Along y | Along z |
| --- | --- | --- | --- | --- | --- | --- |
| 2×2×2 | 6 | 496 | 22.36 | 0.00 | 0.00 | 0.00 |
| 3×2×2 | 8 | 496 | 22.21 | 0.00 | 0.69 | 0.01 |
| 4×2×2 | 10 | 496 | 22.25 | 0.00 | 3.04 | 0.00 |

A metal's sums are rough, so the meshes are averaged. Symmetry cancels the velocity at every point of the 2×2×2 mesh, so its ωp² is left out of the mean, and it takes the others'. The free electrons add −ωp² / (ω (ω + iγ)) to the tensor, with an assumed damping γ of 0.1 eV. VASP's mean ωp² is 0.623 eV², whose root is 0.79 eV. That is rough, and its filling is smeared by 0.2 eV. The calculation of the carriers, which interpolates the bands to a far denser mesh, gave principal plasma energies of 0.088, 0.873 and 1.760 eV. Those are used from here on, along their own axes: 0.088 eV along (0.97, 0.00, 0.24), 0.873 eV along (-0.24, 0.00, 0.97) and 1.760 eV along (0.00, 1.00, 0.00).

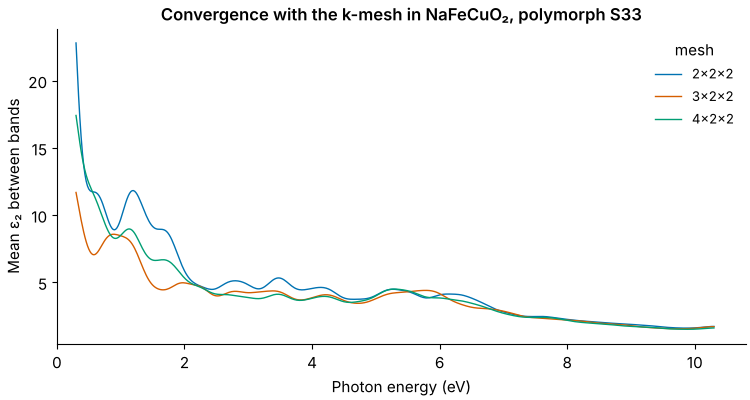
The mean ε₂ of transitions between bands on each k-mesh, as calculated, with no shift and no further smoothing.

#### The spectrum

 These are rows of VASP's imaginary part, every 0.1 eV and then every 0.5, on the 4×2×2 mesh, which has only the transitions between bands.

```
  frequency dependent IMAGINARY DIELECTRIC FUNCTION (independent particle, no local field effects) density-density
     E(ev)      X         Y         Z
    0.100000    3.347031   25.619746   13.211255
    0.200000    5.434485   33.077845   19.565165
    0.300000    6.247735   26.351930   19.646497
    0.400000    6.277333   18.030738   18.320497
    0.500000    5.795721   13.792754   17.570989
    0.600000    5.080813   12.684467   16.090710
    0.700000    4.539960   11.826548   13.772971
    0.800000    4.406684   10.157676   12.000347
    0.900000    4.563637    9.129960   11.140109
    1.000000    4.779907    9.823517   10.868815
    1.100000    4.832613   10.999687   10.970057
    1.200000    4.561432   10.811794   10.948144
    1.300000    4.212944    9.209610   10.343921
    1.400000    4.277302    7.507400    9.383349
    1.500000    4.839419    6.490945    8.649659
    1.600000    5.567306    6.202256    8.187473
    1.700000    6.295797    6.236266    7.466069
    1.800000    6.978767    5.911964    6.329857
    1.900000    7.263433    5.156617    5.224358
    2.000000    6.971153    4.490405    4.508771
    2.100000    6.472317    4.122778    4.231314
    2.200000    6.031882    3.941877    4.219422
    2.300000    5.562883    3.863073    4.142278
    2.400000    5.103656    3.828540    3.893383
    2.500000    4.828037    3.845802    3.695306
    2.600000    4.688117    3.968921    3.631962
    2.700000    4.516029    4.133301    3.567346
    2.800000    4.338542    4.189533    3.484475
    2.900000    4.266816    4.081317    3.463460
    3.000000    4.236230    3.900374    3.476384
    3.100000    4.113509    3.820085    3.471563
    3.200000    3.926214    3.980422    3.496450
    3.300000    3.830721    4.339426    3.599170
    3.400000    3.893671    4.636574    3.708235
    3.500000    3.970755    4.623453    3.711960
    3.600000    3.908432    4.317466    3.613178
    3.700000    3.761387    3.993880    3.490641
    3.800000    3.667079    3.907384    3.401543
    3.900000    3.672981    4.038918    3.396947
    4.000000    3.754979    4.187428    3.502723
    4.100000    3.845614    4.224546    3.686670
    4.200000    3.864999    4.125407    3.879256
    4.300000    3.777642    3.877694    3.998331
    4.400000    3.582236    3.564377    4.004667
    4.500000    3.359918    3.371943    3.945630
    4.600000    3.254422    3.375180    3.892924
    4.700000    3.281087    3.493624    3.877170
    4.800000    3.319624    3.663243    3.920495
    4.900000    3.337957    3.904933    4.062611
    5.000000    3.460258    4.204617    4.314905
    5.100000    3.731057    4.441919    4.611471
    5.200000    3.987423    4.528947    4.831378
    5.300000    4.090078    4.524789    4.878337
    5.400000    4.100325    4.507224    4.762305
    5.500000    4.124172    4.418766    4.576912
    5.600000    4.129492    4.183354    4.375989
    5.700000    4.042735    3.884262    4.188125
    5.800000    3.915886    3.674250    4.095482
    5.900000    3.835150    3.607924    4.111266
    6.000000    3.779514    3.621581    4.112906
    6.100000    3.718810    3.613424    4.025910
    6.200000    3.704536    3.528838    3.917532
    6.300000    3.739093    3.385054    3.835194
    6.400000    3.716400    3.255691    3.726320
    6.500000    3.579107    3.200056    3.565634
    6.600000    3.382184    3.176034    3.391209
    6.700000    3.183572    3.090451    3.230508
    6.800000    2.997837    2.924673    3.083009
    6.900000    2.842251    2.730469    2.943714
    7.000000    2.736376    2.552116    2.811378
    7.100000    2.656441    2.415847    2.681047
    7.200000    2.567354    2.339067    2.556026
    7.300000    2.490377    2.316066    2.456065
    7.400000    2.460025    2.331418    2.388827
    7.500000    2.457590    2.384470    2.337926
    7.600000    2.450167    2.455325    2.281688
    7.700000    2.443939    2.477917    2.216116
    7.800000    2.450288    2.399646    2.155253
    7.900000    2.443676    2.242215    2.099294
    8.000000    2.402183    2.077946    2.035312
    8.100000    2.348385    1.959255    1.965196
    8.200000    2.315700    1.881554    1.900826
    8.300000    2.305809    1.814100    1.850442
    8.400000    2.291661    1.754183    1.817089
    8.500000    2.246955    1.721661    1.795388
    8.600000    2.169665    1.712870    1.776299
    8.700000    2.068938    1.703836    1.759215
    8.800000    1.957258    1.683262    1.749162
    8.900000    1.863828    1.658037    1.743110
    9.000000    1.806874    1.635746    1.732404
    9.100000    1.771104    1.617585    1.718707
    9.200000    1.733465    1.602815    1.708357
    9.300000    1.685303    1.583639    1.692122
    9.400000    1.637624    1.557279    1.651707
    9.500000    1.607369    1.533018    1.587145
    9.600000    1.594549    1.513378    1.525008
    9.700000    1.586521    1.494888    1.490412
    9.800000    1.577121    1.477200    1.484367
    9.900000    1.570821    1.460342    1.496751
   10.000000    1.577980    1.450678    1.526312
   10.100000    1.607101    1.457066    1.580684
   10.200000    1.641582    1.469120    1.652451
   10.300000    1.643315    1.467155    1.708601
   10.500000    1.537246    1.450339    1.685928
   11.000000    1.376723    1.438104    1.519879
   11.500000    1.474343    1.465372    1.556841
   12.000000    1.527456    1.477030    1.609729
   12.500000    1.497866    1.378637    1.468182
   13.000000    1.625619    1.531507    1.603306
   13.500000    1.784998    1.589294    1.611390
   14.000000    1.661609    1.586459    1.615775
   14.500000    1.511608    1.527332    1.515793
   15.000000    1.593288    1.603991    1.555180
   15.500000    1.680460    1.692811    1.675157
   16.000000    1.684138    1.870608    1.777184
   16.500000    1.599043    1.793143    1.758668
   17.000000    1.585466    1.695185    1.781688
   17.500000    1.524721    1.600025    1.615675
   18.000000    1.497562    1.470433    1.420362
   18.500000    1.307368    1.433765    1.263222
   19.000000    1.175581    1.226955    1.161440
   19.500000    1.113538    1.114147    1.127186
   20.000000    1.102589    1.019670    1.073793
   20.500000    1.101807    1.021583    0.996732
   21.000000    1.007754    0.964073    0.946644
   21.500000    0.906030    0.858132    0.878311
   22.000000    0.802902    0.773785    0.784375
```

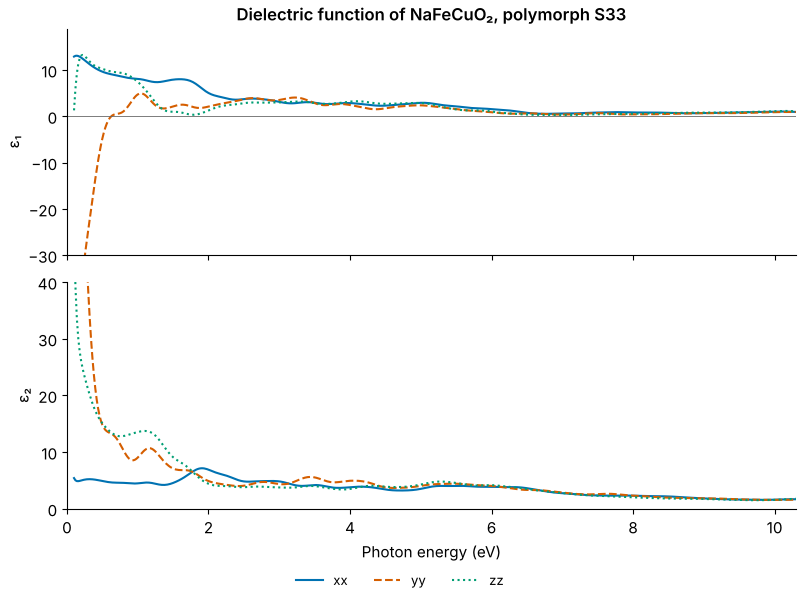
The real (top) and imaginary (bottom) diagonal parts of the dielectric tensor from independent transitions in r²SCAN+rVV10+U, with the free electrons' term. It is drawn from 0.1 eV, with the scales cut.

The table gives the tensor that results, in the axes above, each value as a mean over 0.02 eV. The complex index is n + ik = √ε, the absorption coefficient is α = 4πk/λ, and the reflectance face on is |(√ε − 1)/(√ε + 1)|². In the table n, k and α are those of the mean of the tensor's diagonal, and R is the mean over its three principal polarisations.

| Energy (eV) | ε₁ xx | ε₁ yy | ε₁ zz | ε₂ xx | ε₂ yy | ε₂ zz | n | k | α (1/µm) | R (%) |
| --- | --- | --- | --- | --- | --- | --- | --- | --- | --- | --- |
| 0.2 | 12.68 | -38.85 | 13.08 | 4.98 | 72.51 | 26.12 | 3.902 | 4.426 | 8.97 | 55.9 |
| 0.3 | 11.47 | -24.64 | 12.16 | 5.21 | 38.61 | 20.98 | 3.261 | 3.312 | 10.07 | 52.6 |
| 0.4 | 10.40 | -13.59 | 10.84 | 5.13 | 21.29 | 17.31 | 2.945 | 2.475 | 10.03 | 48.7 |
| 0.5 | 9.63 | -4.83 | 10.23 | 4.89 | 14.81 | 15.07 | 2.970 | 1.952 | 9.89 | 43.2 |
| 0.6 | 9.15 | -0.48 | 9.75 | 4.68 | 13.41 | 13.72 | 3.033 | 1.748 | 10.63 | 39.5 |
| 0.7 | 8.82 | 0.50 | 9.51 | 4.60 | 12.41 | 12.92 | 3.005 | 1.660 | 11.78 | 38.1 |
| 0.8 | 8.48 | 1.07 | 9.27 | 4.56 | 10.28 | 12.83 | 2.952 | 1.563 | 12.67 | 36.4 |
| 0.9 | 8.21 | 2.92 | 8.58 | 4.47 | 8.64 | 13.17 | 2.960 | 1.480 | 13.50 | 34.3 |
| 1.0 | 8.08 | 4.71 | 7.44 | 4.48 | 9.02 | 13.54 | 3.000 | 1.502 | 15.23 | 34.4 |
| 1.1 | 7.83 | 4.63 | 5.88 | 4.61 | 10.35 | 13.72 | 2.955 | 1.618 | 18.04 | 35.5 |
| 1.2 | 7.47 | 3.10 | 3.96 | 4.54 | 10.58 | 13.39 | 2.784 | 1.706 | 20.76 | 35.9 |
| 1.3 | 7.38 | 1.89 | 2.16 | 4.28 | 9.40 | 12.20 | 2.573 | 1.676 | 22.09 | 35.3 |
| 1.4 | 7.64 | 1.72 | 1.17 | 4.22 | 7.98 | 10.50 | 2.435 | 1.555 | 22.06 | 33.9 |
| 1.5 | 7.91 | 2.12 | 0.97 | 4.55 | 7.10 | 9.09 | 2.397 | 1.442 | 21.92 | 32.4 |
| 1.6 | 8.00 | 2.49 | 0.86 | 5.13 | 6.82 | 8.24 | 2.398 | 1.403 | 22.75 | 31.7 |
| 1.7 | 7.84 | 2.37 | 0.50 | 5.90 | 6.78 | 7.38 | 2.361 | 1.416 | 24.40 | 31.7 |
| 1.8 | 7.20 | 1.93 | 0.33 | 6.73 | 6.35 | 6.22 | 2.272 | 1.416 | 25.84 | 31.0 |
| 1.9 | 6.09 | 1.81 | 0.65 | 7.14 | 5.55 | 5.12 | 2.172 | 1.367 | 26.32 | 28.7 |
| 2.0 | 5.03 | 2.10 | 1.25 | 6.90 | 4.89 | 4.41 | 2.106 | 1.281 | 25.97 | 25.9 |
| 2.1 | 4.43 | 2.47 | 1.84 | 6.40 | 4.53 | 4.08 | 2.086 | 1.200 | 25.53 | 23.9 |
| 2.2 | 4.06 | 2.76 | 2.25 | 6.03 | 4.31 | 4.01 | 2.084 | 1.149 | 25.61 | 22.9 |
| 2.3 | 3.71 | 3.02 | 2.44 | 5.63 | 4.14 | 3.96 | 2.069 | 1.106 | 25.78 | 22.1 |
| 2.4 | 3.58 | 3.33 | 2.62 | 5.14 | 4.01 | 3.84 | 2.067 | 1.047 | 25.48 | 21.2 |
| 2.5 | 3.71 | 3.69 | 2.84 | 4.82 | 4.06 | 3.80 | 2.103 | 1.005 | 25.47 | 20.9 |
| 2.6 | 3.82 | 3.91 | 2.97 | 4.78 | 4.33 | 3.88 | 2.142 | 1.011 | 26.64 | 21.3 |
| 2.7 | 3.77 | 3.84 | 2.96 | 4.84 | 4.64 | 3.91 | 2.146 | 1.040 | 28.46 | 21.8 |
| 2.8 | 3.63 | 3.59 | 2.94 | 4.88 | 4.73 | 3.86 | 2.123 | 1.058 | 30.01 | 21.8 |
| 2.9 | 3.42 | 3.43 | 2.96 | 4.90 | 4.56 | 3.80 | 2.094 | 1.056 | 31.04 | 21.6 |
| 3.0 | 3.12 | 3.52 | 3.00 | 4.83 | 4.35 | 3.76 | 2.072 | 1.040 | 31.63 | 21.2 |
| 3.1 | 2.85 | 3.82 | 3.06 | 4.56 | 4.36 | 3.72 | 2.069 | 1.019 | 32.00 | 20.9 |
| 3.2 | 2.80 | 4.04 | 3.15 | 4.22 | 4.70 | 3.73 | 2.086 | 1.011 | 32.80 | 20.9 |
| 3.3 | 2.95 | 3.93 | 3.19 | 4.04 | 5.22 | 3.86 | 2.105 | 1.038 | 34.72 | 21.3 |
| 3.4 | 3.05 | 3.44 | 3.07 | 4.09 | 5.58 | 4.00 | 2.091 | 1.089 | 37.54 | 22.0 |
| 3.5 | 2.92 | 2.82 | 2.85 | 4.19 | 5.53 | 3.99 | 2.032 | 1.125 | 39.89 | 22.2 |
| 3.6 | 2.70 | 2.44 | 2.70 | 4.09 | 5.15 | 3.83 | 1.961 | 1.110 | 40.52 | 21.5 |
| 3.7 | 2.63 | 2.43 | 2.68 | 3.85 | 4.76 | 3.62 | 1.924 | 1.059 | 39.73 | 20.4 |
| 3.8 | 2.73 | 2.60 | 2.79 | 3.69 | 4.66 | 3.46 | 1.934 | 1.018 | 39.21 | 19.8 |
| 3.9 | 2.84 | 2.63 | 2.97 | 3.70 | 4.80 | 3.40 | 1.959 | 1.012 | 40.02 | 19.9 |
| 4.0 | 2.85 | 2.43 | 3.17 | 3.80 | 4.94 | 3.49 | 1.971 | 1.034 | 41.91 | 20.4 |
| 4.1 | 2.74 | 2.14 | 3.25 | 3.88 | 4.94 | 3.72 | 1.961 | 1.066 | 44.28 | 21.0 |
| 4.2 | 2.56 | 1.82 | 3.15 | 3.88 | 4.80 | 3.95 | 1.925 | 1.093 | 46.54 | 21.3 |
| 4.3 | 2.40 | 1.57 | 2.93 | 3.79 | 4.48 | 4.05 | 1.872 | 1.097 | 47.82 | 21.0 |
| 4.4 | 2.28 | 1.53 | 2.75 | 3.61 | 4.07 | 3.99 | 1.824 | 1.067 | 47.57 | 20.1 |
| 4.5 | 2.29 | 1.72 | 2.69 | 3.40 | 3.77 | 3.88 | 1.809 | 1.018 | 46.45 | 19.1 |
| 4.6 | 2.41 | 1.95 | 2.72 | 3.26 | 3.67 | 3.83 | 1.824 | 0.983 | 45.84 | 18.5 |
| 4.7 | 2.54 | 2.12 | 2.77 | 3.22 | 3.69 | 3.83 | 1.848 | 0.969 | 46.14 | 18.4 |
| 4.8 | 2.67 | 2.24 | 2.83 | 3.23 | 3.74 | 3.90 | 1.874 | 0.966 | 47.01 | 18.5 |
| 4.9 | 2.81 | 2.34 | 2.88 | 3.32 | 3.85 | 4.04 | 1.907 | 0.979 | 48.63 | 19.0 |
| 5.0 | 2.91 | 2.36 | 2.87 | 3.51 | 4.04 | 4.27 | 1.936 | 1.017 | 51.55 | 19.8 |
| 5.1 | 2.87 | 2.26 | 2.72 | 3.78 | 4.22 | 4.54 | 1.942 | 1.076 | 55.60 | 20.9 |
| 5.2 | 2.66 | 2.10 | 2.42 | 3.98 | 4.33 | 4.74 | 1.918 | 1.134 | 59.76 | 21.7 |
| 5.3 | 2.43 | 1.93 | 2.05 | 4.03 | 4.38 | 4.79 | 1.874 | 1.174 | 63.05 | 22.2 |
| 5.4 | 2.27 | 1.76 | 1.72 | 4.01 | 4.41 | 4.70 | 1.829 | 1.196 | 65.46 | 22.5 |
| 5.5 | 2.14 | 1.56 | 1.48 | 4.02 | 4.42 | 4.55 | 1.787 | 1.211 | 67.53 | 22.7 |
| 5.6 | 1.97 | 1.36 | 1.31 | 4.03 | 4.35 | 4.36 | 1.741 | 1.219 | 69.17 | 22.7 |
| 5.7 | 1.81 | 1.22 | 1.26 | 3.96 | 4.24 | 4.17 | 1.702 | 1.212 | 70.00 | 22.4 |
| 5.8 | 1.72 | 1.12 | 1.28 | 3.89 | 4.15 | 4.10 | 1.680 | 1.204 | 70.77 | 22.2 |
| 5.9 | 1.65 | 1.01 | 1.22 | 3.87 | 4.10 | 4.15 | 1.664 | 1.214 | 72.58 | 22.4 |
| 6.0 | 1.54 | 0.87 | 1.02 | 3.87 | 4.03 | 4.17 | 1.632 | 1.232 | 74.94 | 22.8 |
| 6.1 | 1.43 | 0.72 | 0.82 | 3.84 | 3.90 | 4.06 | 1.588 | 1.239 | 76.61 | 23.0 |
| 6.2 | 1.32 | 0.61 | 0.68 | 3.82 | 3.74 | 3.92 | 1.548 | 1.235 | 77.62 | 22.9 |
| 6.3 | 1.17 | 0.56 | 0.57 | 3.82 | 3.55 | 3.80 | 1.512 | 1.232 | 78.67 | 22.9 |
| 6.4 | 0.96 | 0.58 | 0.45 | 3.77 | 3.39 | 3.66 | 1.471 | 1.227 | 79.57 | 22.8 |
| 6.5 | 0.75 | 0.62 | 0.35 | 3.63 | 3.32 | 3.48 | 1.431 | 1.214 | 79.99 | 22.5 |
| 6.6 | 0.61 | 0.61 | 0.31 | 3.42 | 3.30 | 3.31 | 1.395 | 1.198 | 80.16 | 22.2 |
| 6.7 | 0.54 | 0.52 | 0.30 | 3.20 | 3.26 | 3.16 | 1.359 | 1.180 | 80.16 | 21.9 |
| 6.8 | 0.53 | 0.43 | 0.28 | 3.00 | 3.14 | 3.04 | 1.323 | 1.157 | 79.72 | 21.4 |
| 6.9 | 0.57 | 0.39 | 0.26 | 2.85 | 3.00 | 2.90 | 1.294 | 1.127 | 78.81 | 20.8 |
| 7.0 | 0.61 | 0.38 | 0.26 | 2.74 | 2.86 | 2.76 | 1.271 | 1.096 | 77.77 | 20.1 |
| 7.1 | 0.62 | 0.41 | 0.27 | 2.65 | 2.72 | 2.64 | 1.252 | 1.065 | 76.66 | 19.4 |
| 7.2 | 0.64 | 0.47 | 0.30 | 2.53 | 2.61 | 2.52 | 1.239 | 1.031 | 75.25 | 18.5 |
| 7.3 | 0.69 | 0.56 | 0.35 | 2.43 | 2.54 | 2.42 | 1.236 | 0.997 | 73.78 | 17.6 |
| 7.4 | 0.76 | 0.64 | 0.40 | 2.38 | 2.53 | 2.35 | 1.243 | 0.973 | 72.96 | 16.9 |
| 7.5 | 0.81 | 0.68 | 0.43 | 2.34 | 2.58 | 2.29 | 1.250 | 0.962 | 73.11 | 16.6 |
| 7.6 | 0.84 | 0.63 | 0.45 | 2.32 | 2.63 | 2.23 | 1.249 | 0.959 | 73.85 | 16.5 |
| 7.7 | 0.88 | 0.52 | 0.47 | 2.31 | 2.62 | 2.17 | 1.240 | 0.955 | 74.53 | 16.4 |
| 7.8 | 0.89 | 0.43 | 0.50 | 2.32 | 2.52 | 2.11 | 1.226 | 0.947 | 74.83 | 16.3 |
| 7.9 | 0.86 | 0.41 | 0.52 | 2.33 | 2.40 | 2.06 | 1.212 | 0.934 | 74.76 | 16.0 |
| 8.0 | 0.82 | 0.42 | 0.54 | 2.29 | 2.31 | 2.01 | 1.200 | 0.918 | 74.42 | 15.6 |
| 8.1 | 0.82 | 0.44 | 0.57 | 2.25 | 2.24 | 1.95 | 1.192 | 0.901 | 73.95 | 15.2 |
| 8.2 | 0.82 | 0.44 | 0.61 | 2.22 | 2.17 | 1.91 | 1.186 | 0.885 | 73.59 | 14.8 |
| 8.3 | 0.82 | 0.44 | 0.64 | 2.21 | 2.09 | 1.87 | 1.180 | 0.871 | 73.30 | 14.4 |
| 8.4 | 0.78 | 0.48 | 0.67 | 2.20 | 2.00 | 1.83 | 1.175 | 0.857 | 72.97 | 14.1 |
| 8.5 | 0.73 | 0.54 | 0.71 | 2.17 | 1.95 | 1.81 | 1.171 | 0.844 | 72.70 | 13.7 |
| 8.6 | 0.69 | 0.58 | 0.74 | 2.11 | 1.92 | 1.79 | 1.166 | 0.832 | 72.49 | 13.4 |
| 8.7 | 0.66 | 0.61 | 0.76 | 2.03 | 1.89 | 1.78 | 1.161 | 0.819 | 72.21 | 13.0 |
| 8.8 | 0.66 | 0.64 | 0.77 | 1.95 | 1.87 | 1.77 | 1.157 | 0.806 | 71.87 | 12.7 |
| 8.9 | 0.67 | 0.66 | 0.77 | 1.88 | 1.85 | 1.75 | 1.153 | 0.793 | 71.54 | 12.4 |
| 9.0 | 0.69 | 0.67 | 0.77 | 1.82 | 1.84 | 1.72 | 1.149 | 0.780 | 71.16 | 12.1 |
| 9.1 | 0.71 | 0.68 | 0.79 | 1.77 | 1.82 | 1.68 | 1.145 | 0.766 | 70.63 | 11.7 |
| 9.2 | 0.74 | 0.68 | 0.81 | 1.72 | 1.80 | 1.65 | 1.144 | 0.752 | 70.11 | 11.4 |
| 9.3 | 0.77 | 0.67 | 0.83 | 1.67 | 1.76 | 1.63 | 1.142 | 0.738 | 69.61 | 11.0 |
| 9.4 | 0.81 | 0.68 | 0.84 | 1.64 | 1.71 | 1.60 | 1.140 | 0.723 | 68.84 | 10.6 |
| 9.5 | 0.85 | 0.70 | 0.87 | 1.62 | 1.66 | 1.55 | 1.142 | 0.705 | 67.86 | 10.2 |
| 9.6 | 0.88 | 0.74 | 0.92 | 1.60 | 1.63 | 1.52 | 1.149 | 0.688 | 66.97 | 9.8 |
| 9.7 | 0.91 | 0.77 | 0.97 | 1.58 | 1.60 | 1.51 | 1.158 | 0.675 | 66.32 | 9.4 |
| 9.8 | 0.95 | 0.81 | 1.03 | 1.57 | 1.57 | 1.51 | 1.170 | 0.664 | 65.93 | 9.2 |
| 9.9 | 0.99 | 0.85 | 1.07 | 1.57 | 1.56 | 1.53 | 1.183 | 0.657 | 65.89 | 9.0 |
| 10.0 | 1.02 | 0.89 | 1.11 | 1.59 | 1.56 | 1.56 | 1.199 | 0.655 | 66.41 | 8.9 |
| 10.1 | 1.03 | 0.92 | 1.15 | 1.63 | 1.58 | 1.62 | 1.214 | 0.663 | 67.90 | 9.1 |
| 10.2 | 1.00 | 0.93 | 1.14 | 1.67 | 1.59 | 1.70 | 1.218 | 0.680 | 70.26 | 9.5 |
| 10.5 | 0.88 | 0.94 | 0.90 | 1.55 | 1.58 | 1.70 | 1.174 | 0.686 | 73.01 | 9.6 |
| 11.0 | 1.04 | 1.02 | 1.03 | 1.42 | 1.54 | 1.47 | 1.189 | 0.620 | 69.15 | 8.1 |
| 11.5 | 1.21 | 1.01 | 1.09 | 1.51 | 1.57 | 1.55 | 1.224 | 0.630 | 73.49 | 8.4 |
| 12.0 | 1.07 | 1.00 | 1.06 | 1.54 | 1.54 | 1.60 | 1.208 | 0.645 | 78.39 | 8.7 |
| 12.5 | 1.17 | 1.11 | 1.04 | 1.49 | 1.45 | 1.50 | 1.215 | 0.609 | 77.12 | 7.9 |
| 13.0 | 1.20 | 1.17 | 1.12 | 1.62 | 1.69 | 1.67 | 1.263 | 0.656 | 86.45 | 9.0 |
| 13.5 | 1.03 | 1.00 | 0.89 | 1.82 | 1.77 | 1.62 | 1.218 | 0.713 | 97.59 | 10.3 |
| 14.0 | 0.79 | 0.83 | 0.90 | 1.61 | 1.72 | 1.60 | 1.159 | 0.710 | 100.70 | 10.2 |
| 14.5 | 0.87 | 0.81 | 0.84 | 1.45 | 1.57 | 1.44 | 1.128 | 0.659 | 96.87 | 9.1 |
| 15.0 | 0.95 | 0.87 | 1.02 | 1.53 | 1.65 | 1.51 | 1.178 | 0.664 | 100.87 | 9.1 |
| 15.5 | 0.86 | 0.89 | 0.90 | 1.64 | 1.70 | 1.63 | 1.174 | 0.705 | 110.82 | 10.1 |
| 16.0 | 0.76 | 0.68 | 0.84 | 1.66 | 1.85 | 1.73 | 1.155 | 0.757 | 122.73 | 11.4 |
| 16.5 | 0.67 | 0.46 | 0.67 | 1.62 | 1.82 | 1.71 | 1.100 | 0.781 | 130.60 | 12.4 |
| 17.0 | 0.51 | 0.35 | 0.52 | 1.59 | 1.66 | 1.78 | 1.049 | 0.799 | 137.62 | 13.3 |
| 17.5 | 0.48 | 0.24 | 0.25 | 1.54 | 1.58 | 1.68 | 0.989 | 0.809 | 143.45 | 14.2 |
| 18.0 | 0.26 | 0.15 | 0.13 | 1.53 | 1.43 | 1.46 | 0.912 | 0.809 | 147.57 | 15.4 |
| 18.5 | 0.19 | 0.11 | 0.14 | 1.28 | 1.40 | 1.27 | 0.856 | 0.767 | 143.82 | 15.1 |
| 19.0 | 0.25 | 0.01 | 0.18 | 1.17 | 1.19 | 1.17 | 0.816 | 0.722 | 138.95 | 14.6 |
| 19.5 | 0.28 | 0.07 | 0.20 | 1.10 | 1.06 | 1.14 | 0.806 | 0.682 | 134.79 | 13.6 |
| 20.0 | 0.32 | 0.15 | 0.16 | 1.10 | 0.98 | 1.09 | 0.803 | 0.659 | 133.56 | 12.9 |
| 20.5 | 0.23 | 0.17 | 0.15 | 1.13 | 1.00 | 1.02 | 0.790 | 0.665 | 138.19 | 13.4 |
| 21.0 | 0.12 | 0.08 | 0.10 | 1.02 | 0.97 | 0.96 | 0.739 | 0.666 | 141.69 | 14.8 |
| 21.5 | 0.11 | 0.05 | 0.09 | 0.92 | 0.87 | 0.90 | 0.701 | 0.640 | 139.44 | 15.1 |
| 22.0 | 0.10 | 0.03 | 0.05 | 0.81 | 0.77 | 0.79 | 0.654 | 0.605 | 134.81 | 15.7 |

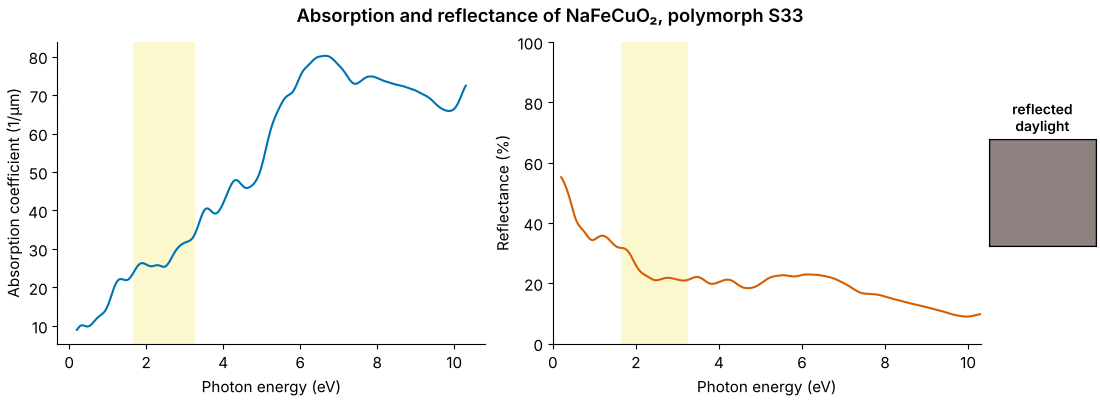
The absorption coefficient of the mean permittivity (left), and the reflectance face on as a mean over polarisations, smoothed by 0.05 eV (middle). Yellow marks the visible range. The square is the colour of reflected daylight.

Reflected daylight has the CIELAB coordinates L* 55, a* 5, b* 2, which is grey.

These are the most prominent peaks of the mean ε₂ between bands below 10 eV, after smoothing by 0.1 eV.

| Energy (eV) | ε₂ |
| --- | --- |
| 5.34 | 4.37 |

#### Energy loss and films

A fast electron loses energy in proportion to −Im(1/ε), which peaks at a plasmon, where ε₁ passes through zero. A peak at which ε₁ stays far from zero comes from transitions between bands, and the main plasmon can lie above the range shown. Local fields, which are left out, move such peaks. The curve is highest near the end of its range, and isn't reliable there, since local fields can damp such a rise strongly and the calculated bands are running out.

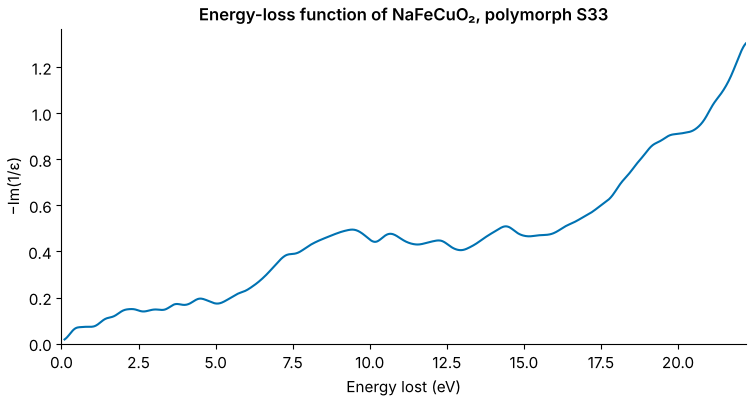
The loss function of the mean permittivity, as fast electrons would see it at small angles, smoothed by 0.1 eV.

A free-standing film of thickness d passes the share |(1 − r²) e^(iδ) / (1 − r² e^(2iδ))|² of the light, with r = (√ε − 1)/(√ε + 1) and δ = 2π √ε d/λ. The table gives it in %, for the mean permittivity.

| Wavelength (nm) | 5 nm | 20 nm | 50 nm |
| --- | --- | --- | --- |
| 193 | 59.8 | 18.9 | 1.9 |
| 248 | 63.8 | 25.6 | 6.4 |
| 355 | 68.9 | 30.7 | 10.7 |
| 405 | 73.4 | 36.2 | 15.1 |
| 486 | 76.9 | 41.0 | 18.8 |
| 589 | 77.8 | 42.4 | 18.9 |
| 656 | 76.4 | 40.3 | 17.2 |
| 1064 | 76.4 | 40.1 | 17.3 |
| 1550 | 83.4 | 52.0 | 26.0 |
| 2500 | 86.8 | 59.5 | 33.0 |

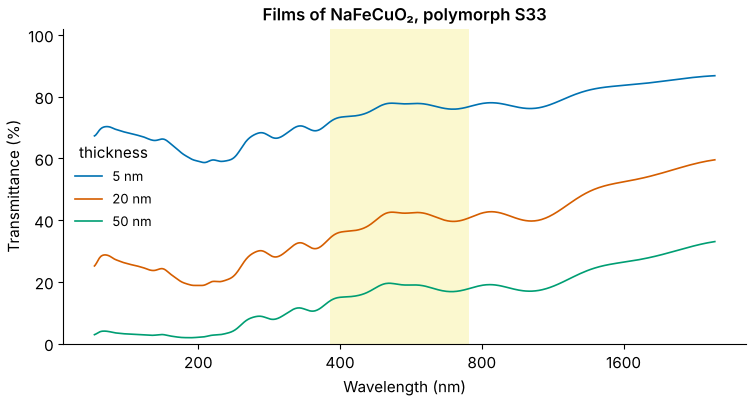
The transmittance of free-standing films of fine grains. Yellow marks the visible range.

#### Error bars

Each value was found again on each mesh alone. Its error bar is their standard deviation. The meshes are close to each other, and all have the same count along a₂ and a₃, so that covers only part of the sampling's error, and not the smearing, the functional or the assumed damping. Every mesh has the carriers' plasma energies, whose own error is left out.

|  | Value | 2×2×2 | 3×2×2 | 4×2×2 | ± |
| --- | --- | --- | --- | --- | --- |
| Plasma edge along y, where ε₁ first rises through zero (eV) | 0.63 | 0.52 | 0.82 | 0.64 | 0.15 |
| Reflectance at 193 nm (%) | 22.7 | 25.0 | 20.8 | 22.2 | 2.2 |
| Reflectance at 450 nm (%) | 21.9 | 23.9 | 21.6 | 20.1 | 1.9 |
| Reflectance at 589 nm (%) | 23.8 | 26.2 | 23.5 | 23.7 | 1.5 |
| Reflectance at 1550 nm (%) | 36.4 | 37.3 | 34.6 | 36.2 | 1.4 |

#### Limits

n, k, α, the loss function and the films use the plain mean of ε, which is rough wherever ε₁ has unlike signs along the axes.

## Fermi surface and conduction of NaFeCuO2 (S33)

The bands are VASP's, in r²SCAN, with a Hubbard U where the polymorph has one.

The values are those of state S33, which stands for the polymorph.

The cell, in Å, is the one relaxed in r²SCAN+rVV10, with 60 atoms. Tensors are in its Cartesian frame.

```
    0.0000    -2.9996     0.0000
  -15.0941     1.4998     0.0000
    3.8967     0.0000   -15.1671
```

The density was found in r²SCAN+U, in VASP, with plane waves to 500 eV on an 11×3×2 mesh. 12 atoms start with a moment (opposed, as in the lowest of the calculated orders), and on the density's mesh the cell ends with 20.34 μB. The moments are kept fully ordered at every temperature. U − J is 2.7 eV on Fe, as fixed by matching HSE06's moment in this compound. The levels were then calculated on an 18×4×4 mesh, at 148 distinct points, and BoltzTraP2's Fourier series carried them to a 165×33×33 one. All that took 12548 s on 60 CPUs (AMD EPYC). These are the levels of the 8 bands that come nearest to the Fermi level, in eV from VASP's value of it, at the 120 points where one is nearest.

| k | Band 286↑ | Band 287↑ | Band 288↑ | Band 289↑ | Band 265↓ | Band 266↓ | Band 267↓ | Band 268↓ |
| --- | --- | --- | --- | --- | --- | --- | --- | --- |
| (0, 0.25, 0.5) | −0.517 | −0.184 | −0.072 | −0.017 | −0.608 | −0.339 | −0.169 | 0.000 |
| (0.056, 0, 0.5) | −0.501 | −0.264 | 0.001 | 0.066 | −0.556 | −0.290 | −0.254 | 0.085 |
| (−0.056, 0.25, 0.5) | −0.495 | −0.265 | −0.003 | 0.061 | −0.551 | −0.296 | −0.255 | 0.066 |
| (0.056, 0.5, 0) | −0.496 | −0.425 | −0.112 | 0.087 | −0.521 | −0.366 | −0.228 | −0.005 |
| (0, 0, 0.5) | −0.524 | −0.181 | −0.072 | −0.005 | −0.615 | −0.329 | −0.169 | 0.022 |
| (0.056, 0.25, 0.5) | −0.492 | −0.265 | −0.005 | 0.059 | −0.549 | −0.299 | −0.255 | 0.061 |
| (0, 0.25, 0.25) | −0.513 | −0.337 | −0.072 | 0.023 | −0.601 | −0.364 | −0.169 | −0.009 |
| (0.056, 0.25, 0) | −0.503 | −0.426 | −0.112 | 0.089 | −0.525 | −0.368 | −0.229 | −0.011 |
| (0, 0.5, 0.5) | −0.510 | −0.187 | −0.072 | −0.028 | −0.603 | −0.348 | −0.169 | −0.011 |
| (0.056, 0.5, 0.5) | −0.487 | −0.266 | −0.011 | 0.055 | −0.545 | −0.305 | −0.254 | 0.052 |
| (0, 0.5, 0.25) | −0.506 | −0.341 | −0.072 | 0.012 | −0.595 | −0.374 | −0.169 | −0.019 |
| (−0.056, 0.25, 0) | −0.507 | −0.427 | −0.112 | 0.090 | −0.526 | −0.369 | −0.229 | −0.013 |
| (0.278, 0.25, 0.5) | 0.014 | 0.296 | 0.523 | 0.693 | −0.094 | 0.116 | 0.284 | 0.340 |
| (−0.389, 0.25, 0.5) | 0.427 | 0.554 | 0.565 | 0.759 | 0.014 | 0.204 | 0.222 | 0.253 |
| (0.278, 0.5, 0.5) | 0.014 | 0.296 | 0.523 | 0.693 | −0.094 | 0.115 | 0.284 | 0.340 |
| (0.389, 0, 0.5) | 0.425 | 0.555 | 0.565 | 0.758 | 0.015 | 0.192 | 0.233 | 0.259 |
| (0.389, 0, 0.25) | 0.424 | 0.555 | 0.565 | 0.765 | 0.016 | 0.190 | 0.232 | 0.252 |
| (0.278, 0, 0.5) | 0.016 | 0.293 | 0.522 | 0.694 | −0.095 | 0.113 | 0.281 | 0.340 |
| (−0.278, 0.25, 0.5) | 0.016 | 0.292 | 0.522 | 0.695 | −0.096 | 0.113 | 0.281 | 0.341 |
| (0.389, 0.5, 0.5) | 0.424 | 0.556 | 0.564 | 0.757 | 0.016 | 0.181 | 0.245 | 0.263 |
| (−0.389, 0.25, 0.25) | 0.426 | 0.554 | 0.565 | 0.766 | 0.017 | 0.194 | 0.217 | 0.254 |
| (−0.389, 0.5, 0.25) | 0.423 | 0.556 | 0.564 | 0.764 | 0.017 | 0.182 | 0.242 | 0.256 |
| (0.389, −0.25, 0.25) | 0.426 | 0.554 | 0.565 | 0.766 | 0.017 | 0.192 | 0.214 | 0.257 |
| (0.056, 0, 0) | −0.514 | −0.428 | −0.112 | 0.092 | −0.530 | −0.371 | −0.230 | −0.018 |
| (0.389, 0.25, 0.25) | 0.422 | 0.557 | 0.563 | 0.763 | 0.018 | 0.175 | 0.250 | 0.261 |
| (0, −0.25, 0.25) | −0.515 | −0.345 | −0.072 | 0.018 | −0.601 | −0.377 | −0.169 | −0.030 |
| (0.389, 0.25, 0.5) | 0.423 | 0.556 | 0.564 | 0.755 | 0.018 | 0.174 | 0.257 | 0.264 |
| (−0.389, 0, 0.25) | 0.425 | 0.555 | 0.565 | 0.765 | 0.019 | 0.181 | 0.224 | 0.260 |
| (0.389, 0.5, 0.25) | 0.423 | 0.556 | 0.564 | 0.764 | 0.019 | 0.174 | 0.237 | 0.261 |
| (−0.389, −0.25, 0.25) | 0.422 | 0.557 | 0.564 | 0.763 | 0.019 | 0.171 | 0.250 | 0.260 |
| (0.389, 0, 0) | 0.424 | 0.555 | 0.565 | 0.771 | 0.020 | 0.177 | 0.224 | 0.256 |
| (0.389, 0.25, 0) | 0.421 | 0.557 | 0.563 | 0.768 | 0.020 | 0.172 | 0.245 | 0.259 |
| (−0.389, 0.25, 0) | 0.426 | 0.554 | 0.565 | 0.772 | 0.020 | 0.182 | 0.211 | 0.257 |
| (0.389, 0.5, 0) | 0.422 | 0.556 | 0.564 | 0.769 | 0.020 | 0.173 | 0.237 | 0.255 |
| (0, 0, 0.25) | −0.521 | −0.340 | −0.072 | 0.028 | −0.607 | −0.368 | −0.169 | −0.022 |
| (0.333, 0.25, 0.5) | 0.383 | 0.473 | 0.611 | 0.647 | −0.023 | 0.237 | 0.266 | 0.328 |
| (0.222, 0, 0.5) | −0.323 | 0.024 | 0.554 | 0.607 | −0.279 | −0.076 | 0.107 | 0.404 |
| (−0.222, 0.25, 0.5) | −0.323 | 0.024 | 0.554 | 0.607 | −0.279 | −0.076 | 0.107 | 0.404 |
| (0.333, 0.5, 0.5) | 0.384 | 0.472 | 0.606 | 0.650 | −0.024 | 0.236 | 0.264 | 0.325 |
| (−0.222, −0.25, 0.25) | −0.187 | 0.051 | 0.550 | 0.562 | −0.218 | −0.026 | 0.113 | 0.407 |
| (0.333, 0, 0.5) | 0.389 | 0.471 | 0.596 | 0.658 | −0.026 | 0.229 | 0.264 | 0.319 |
| (−0.222, 0, 0.25) | −0.186 | 0.049 | 0.549 | 0.563 | −0.218 | −0.027 | 0.111 | 0.414 |
| (0.222, 0.25, 0.25) | −0.186 | 0.049 | 0.550 | 0.565 | −0.217 | −0.027 | 0.114 | 0.403 |
| (−0.222, 0.25, 0.25) | −0.186 | 0.048 | 0.550 | 0.565 | −0.217 | −0.027 | 0.112 | 0.408 |
| (0.222, 0.5, 0.25) | −0.187 | 0.051 | 0.550 | 0.562 | −0.218 | −0.027 | 0.113 | 0.406 |
| (0.333, 0.5, 0.25) | 0.411 | 0.489 | 0.618 | 0.678 | −0.027 | 0.231 | 0.271 | 0.328 |
| (−0.222, 0.5, 0.25) | −0.186 | 0.050 | 0.551 | 0.564 | −0.217 | −0.027 | 0.114 | 0.403 |
| (0.222, −0.25, 0.25) | −0.187 | 0.049 | 0.549 | 0.563 | −0.218 | −0.027 | 0.111 | 0.414 |
| (−0.333, −0.25, 0.25) | 0.409 | 0.491 | 0.619 | 0.677 | −0.027 | 0.228 | 0.279 | 0.323 |
| (0.222, 0.25, 0.5) | −0.324 | 0.027 | 0.553 | 0.606 | −0.279 | −0.074 | 0.108 | 0.410 |
| (−0.333, 0.25, 0.5) | 0.390 | 0.470 | 0.593 | 0.660 | −0.027 | 0.226 | 0.266 | 0.317 |
| (0.222, 0.5, 0.5) | −0.325 | 0.027 | 0.553 | 0.606 | −0.280 | −0.074 | 0.108 | 0.411 |
| (0.222, 0, 0.25) | −0.186 | 0.048 | 0.550 | 0.565 | −0.218 | −0.028 | 0.112 | 0.408 |
| (0.333, 0.25, 0.25) | 0.408 | 0.492 | 0.618 | 0.679 | −0.028 | 0.224 | 0.284 | 0.317 |
| (−0.333, 0.5, 0.25) | 0.410 | 0.491 | 0.615 | 0.681 | −0.028 | 0.223 | 0.283 | 0.315 |
| (−0.333, 0, 0.25) | 0.416 | 0.485 | 0.613 | 0.682 | −0.029 | 0.236 | 0.258 | 0.328 |
| (0, 0.5, 0) | −0.521 | −0.495 | −0.072 | 0.030 | −0.591 | −0.408 | −0.169 | −0.058 |
| (0.333, 0, 0.25) | 0.416 | 0.487 | 0.610 | 0.684 | −0.030 | 0.224 | 0.275 | 0.316 |
| (−0.333, 0.25, 0.25) | 0.418 | 0.484 | 0.609 | 0.685 | −0.030 | 0.225 | 0.270 | 0.319 |
| (0.333, −0.25, 0.25) | 0.418 | 0.483 | 0.611 | 0.684 | −0.030 | 0.234 | 0.259 | 0.326 |
| (0.333, 0.25, 0) | 0.420 | 0.509 | 0.622 | 0.740 | −0.032 | 0.221 | 0.290 | 0.316 |
| (0.333, 0.5, 0) | 0.422 | 0.507 | 0.622 | 0.739 | −0.032 | 0.222 | 0.285 | 0.318 |
| (0, 0.25, 0) | −0.529 | −0.497 | −0.072 | 0.033 | −0.595 | −0.410 | −0.169 | −0.067 |
| (0.333, 0, 0) | 0.428 | 0.501 | 0.621 | 0.738 | −0.034 | 0.228 | 0.269 | 0.324 |
| (−0.333, 0.25, 0) | 0.430 | 0.498 | 0.621 | 0.738 | −0.034 | 0.232 | 0.263 | 0.326 |
| (0.056, −0.25, 0.25) | −0.495 | −0.332 | −0.080 | 0.084 | −0.539 | −0.337 | −0.243 | 0.034 |
| (−0.111, −0.25, 0.25) | −0.445 | −0.329 | 0.034 | 0.242 | −0.453 | −0.319 | −0.205 | 0.173 |
| (−0.056, −0.25, 0.25) | −0.492 | −0.331 | −0.080 | 0.082 | −0.537 | −0.338 | −0.243 | 0.034 |
| (0.111, 0.5, 0.25) | −0.442 | −0.329 | 0.036 | 0.241 | −0.452 | −0.317 | −0.202 | 0.176 |
| (0.111, −0.25, 0.25) | −0.448 | −0.330 | 0.036 | 0.244 | −0.454 | −0.322 | −0.204 | 0.173 |
| (0, 0, 0) | −0.537 | −0.500 | −0.072 | 0.037 | −0.600 | −0.411 | −0.169 | −0.076 |
| (−0.111, 0.5, 0.25) | −0.441 | −0.329 | 0.037 | 0.241 | −0.452 | −0.317 | −0.199 | 0.182 |
| (−0.111, 0, 0.25) | −0.450 | −0.331 | 0.038 | 0.246 | −0.454 | −0.324 | −0.201 | 0.179 |
| (0.167, 0.5, 0) | −0.311 | −0.063 | 0.086 | 0.447 | −0.322 | −0.143 | −0.040 | 0.274 |
| (0.111, 0, 0.25) | −0.448 | −0.332 | 0.040 | 0.246 | −0.454 | −0.325 | −0.197 | 0.186 |
| (0.111, 0.25, 0.25) | −0.442 | −0.331 | 0.040 | 0.243 | −0.453 | −0.320 | −0.196 | 0.190 |
| (0.167, 0.25, 0) | −0.312 | −0.063 | 0.086 | 0.446 | −0.322 | −0.143 | −0.041 | 0.274 |
| (−0.056, 0, 0.25) | −0.500 | −0.329 | −0.078 | 0.089 | −0.544 | −0.331 | −0.243 | 0.041 |
| (−0.111, 0.25, 0.25) | −0.445 | −0.331 | 0.041 | 0.245 | −0.454 | −0.323 | −0.195 | 0.191 |
| (0.056, 0.5, 0.25) | −0.485 | −0.329 | −0.080 | 0.078 | −0.534 | −0.335 | −0.242 | 0.041 |
| (−0.167, 0.25, 0) | −0.315 | −0.062 | 0.085 | 0.446 | −0.324 | −0.143 | −0.044 | 0.275 |
| (−0.056, 0.5, 0.25) | −0.485 | −0.328 | −0.079 | 0.079 | −0.534 | −0.333 | −0.241 | 0.044 |
| (0.167, 0, 0) | −0.315 | −0.061 | 0.084 | 0.445 | −0.324 | −0.144 | −0.045 | 0.275 |
| (0.056, 0, 0.25) | −0.499 | −0.328 | −0.077 | 0.090 | −0.544 | −0.330 | −0.242 | 0.045 |
| (0.167, 0, 0.5) | −0.499 | −0.212 | 0.354 | 0.528 | −0.481 | −0.229 | −0.045 | 0.385 |
| (−0.167, 0.25, 0.5) | −0.499 | −0.211 | 0.353 | 0.527 | −0.481 | −0.228 | −0.045 | 0.381 |
| (0.167, 0.25, 0.25) | −0.390 | −0.183 | 0.275 | 0.473 | −0.385 | −0.198 | −0.047 | 0.357 |
| (0.167, 0, 0.25) | −0.393 | −0.184 | 0.275 | 0.475 | −0.385 | −0.202 | −0.048 | 0.358 |
| (−0.167, 0.25, 0.25) | −0.392 | −0.184 | 0.275 | 0.474 | −0.385 | −0.201 | −0.048 | 0.360 |
| (−0.167, 0.5, 0.25) | −0.391 | −0.182 | 0.274 | 0.472 | −0.385 | −0.197 | −0.048 | 0.353 |
| (0.167, 0.25, 0.5) | −0.499 | −0.208 | 0.350 | 0.524 | −0.481 | −0.224 | −0.048 | 0.372 |
| (0.167, 0.5, 0.5) | −0.499 | −0.208 | 0.349 | 0.523 | −0.481 | −0.222 | −0.049 | 0.370 |
| (0.444, 0.25, 0.5) | 0.050 | 0.398 | 0.525 | 0.555 | −0.113 | 0.095 | 0.139 | 0.238 |
| (0.222, 0, 0) | −0.092 | 0.143 | 0.426 | 0.553 | −0.190 | 0.051 | 0.134 | 0.395 |
| (0.222, 0.25, 0) | −0.091 | 0.143 | 0.428 | 0.551 | −0.188 | 0.051 | 0.137 | 0.385 |
| (−0.222, 0.25, 0) | −0.092 | 0.143 | 0.426 | 0.553 | −0.189 | 0.051 | 0.135 | 0.394 |
| (0.222, 0.5, 0) | −0.091 | 0.143 | 0.428 | 0.551 | −0.188 | 0.051 | 0.137 | 0.384 |
| (−0.167, 0, 0.25) | −0.394 | −0.182 | 0.272 | 0.475 | −0.386 | −0.201 | −0.051 | 0.352 |
| (0.444, 0.25, 0.25) | 0.051 | 0.397 | 0.525 | 0.551 | −0.119 | 0.104 | 0.149 | 0.217 |
| (0.167, 0.5, 0.25) | −0.391 | −0.181 | 0.272 | 0.473 | −0.385 | −0.196 | −0.051 | 0.348 |
| (0.444, 0.5, 0.25) | 0.051 | 0.398 | 0.524 | 0.552 | −0.115 | 0.100 | 0.143 | 0.218 |
| (−0.444, −0.25, 0.25) | 0.051 | 0.397 | 0.524 | 0.551 | −0.118 | 0.105 | 0.143 | 0.222 |
| (0.444, 0, 0.5) | 0.051 | 0.398 | 0.524 | 0.556 | −0.112 | 0.092 | 0.166 | 0.209 |
| (−0.444, 0.25, 0.5) | 0.051 | 0.398 | 0.523 | 0.557 | −0.112 | 0.094 | 0.183 | 0.199 |
| (0.444, 0.5, 0.5) | 0.051 | 0.398 | 0.524 | 0.555 | −0.112 | 0.092 | 0.158 | 0.215 |
| (0.444, 0, 0) | 0.052 | 0.398 | 0.522 | 0.549 | −0.120 | 0.105 | 0.159 | 0.206 |
| (0.444, 0.25, 0) | 0.052 | 0.397 | 0.524 | 0.547 | −0.124 | 0.115 | 0.159 | 0.194 |
| (0.444, 0.5, 0) | 0.052 | 0.397 | 0.523 | 0.548 | −0.121 | 0.108 | 0.158 | 0.203 |
| (0.444, 0, 0.25) | 0.052 | 0.398 | 0.523 | 0.552 | −0.118 | 0.101 | 0.181 | 0.194 |
| (−0.444, 0, 0.25) | 0.052 | 0.398 | 0.523 | 0.552 | −0.115 | 0.097 | 0.149 | 0.215 |
| (−0.444, 0.25, 0.25) | 0.052 | 0.398 | 0.523 | 0.553 | −0.115 | 0.098 | 0.176 | 0.196 |
| (−0.444, 0.5, 0.25) | 0.052 | 0.398 | 0.524 | 0.551 | −0.118 | 0.102 | 0.175 | 0.197 |
| (0.167, −0.25, 0.25) | −0.394 | −0.182 | 0.271 | 0.475 | −0.386 | −0.200 | −0.052 | 0.350 |
| (0.444, −0.25, 0.25) | 0.052 | 0.398 | 0.523 | 0.553 | −0.115 | 0.097 | 0.170 | 0.197 |
| (−0.167, −0.25, 0.25) | −0.392 | −0.181 | 0.270 | 0.473 | −0.385 | −0.197 | −0.052 | 0.347 |
| (−0.444, 0.25, 0) | 0.053 | 0.398 | 0.521 | 0.550 | −0.117 | 0.098 | 0.159 | 0.209 |
| (0.056, 0.25, 0.25) | −0.490 | −0.326 | −0.077 | 0.085 | −0.539 | −0.327 | −0.241 | 0.054 |
| (−0.056, 0.25, 0.25) | −0.493 | −0.326 | −0.077 | 0.087 | −0.540 | −0.327 | −0.240 | 0.054 |
| (0.5, 0, 0) | 0.076 | 0.387 | 0.514 | 0.716 | −0.384 | 0.120 | 0.140 | 0.179 |
| (0.5, 0.25, 0) | 0.076 | 0.387 | 0.514 | 0.716 | −0.385 | 0.120 | 0.140 | 0.181 |

For the density VASP printed:

```
       N       E                     dE             d eps       ncg     rms          rms(c)
DAV:   1     0.148735572535E+05    0.14874E+05   -0.21536E+05 52890   0.294E+03
DAV:   2     0.345380657056E+04   -0.11420E+05   -0.10708E+05 58200   0.117E+03
DAV:   3     0.791143233351E+02   -0.33747E+04   -0.31777E+04 84645   0.777E+02
DAV:   4    -0.639082743696E+03   -0.71820E+03   -0.64409E+03 91920   0.432E+02
DAV:   5    -0.797309066346E+03   -0.15823E+03   -0.14669E+03 92550   0.282E+02
DAV:   6    -0.832229424784E+03   -0.34920E+02   -0.33531E+02 93495   0.123E+02    0.829E+01
DAV:   7    -0.573451453848E+03    0.25878E+03   -0.43790E+02 85725   0.244E+02    0.454E+01
DAV:   8    -0.566089337716E+03    0.73621E+01   -0.15194E+02 91635   0.131E+02    0.391E+01
DAV:   9    -0.564861899413E+03    0.12274E+01   -0.45165E+01 91680   0.684E+01    0.313E+01
DAV:  10    -0.565177878750E+03   -0.31598E+00   -0.11818E+01 89940   0.403E+01    0.265E+01
DAV:  11    -0.565398394376E+03   -0.22052E+00   -0.52927E+00 81825   0.285E+01    0.188E+01
DAV:  12    -0.565421235641E+03   -0.22841E-01   -0.40193E+00 80880   0.269E+01    0.105E+01
DAV:  13    -0.565626323754E+03   -0.20509E+00   -0.20288E+00 87015   0.189E+01    0.555E+00
DAV:  14    -0.565690642498E+03   -0.64319E-01   -0.86556E-01 83265   0.105E+01    0.325E+00
DAV:  15    -0.565710281998E+03   -0.19639E-01   -0.25880E-01 87000   0.466E+00    0.190E+00
DAV:  16    -0.565719592945E+03   -0.93109E-02   -0.88301E-02 89640   0.291E+00    0.129E+00
DAV:  17    -0.565722073766E+03   -0.24808E-02   -0.34098E-02 86595   0.227E+00    0.927E-01
DAV:  18    -0.565732347363E+03   -0.10274E-01   -0.33053E-02 88575   0.235E+00    0.610E-01
DAV:  19    -0.565738727631E+03   -0.63803E-02   -0.11506E-02 91380   0.125E+00    0.577E-01
DAV:  20    -0.565742792313E+03   -0.40647E-02   -0.44310E-03 83385   0.869E-01    0.568E-01
DAV:  21    -0.565747271522E+03   -0.44792E-02   -0.38891E-03 74460   0.910E-01    0.550E-01
DAV:  22    -0.565757903470E+03   -0.10632E-01   -0.18109E-02 87240   0.233E+00    0.508E-01
DAV:  23    -0.565764611336E+03   -0.67079E-02   -0.14797E-02 82485   0.153E+00    0.474E-01
DAV:  24    -0.565768113521E+03   -0.35022E-02   -0.37520E-03 79980   0.790E-01    0.472E-01
DAV:  25    -0.565771336869E+03   -0.32233E-02   -0.34197E-03 73065   0.851E-01    0.437E-01
DAV:  26    -0.565778176247E+03   -0.68394E-02   -0.12974E-01 84360   0.649E+00    0.356E-01
DAV:  27    -0.565782582340E+03   -0.44061E-02   -0.33474E-02 86385   0.290E+00    0.208E-01
DAV:  28    -0.565784566818E+03   -0.19845E-02   -0.48235E-03 76410   0.938E-01    0.123E-01
DAV:  29    -0.565785067549E+03   -0.50073E-03   -0.20564E-03 75105   0.288E-01    0.953E-02
DAV:  30    -0.565785188229E+03   -0.12068E-03   -0.25026E-04 41925   0.184E-01    0.928E-02
DAV:  31    -0.565785520824E+03   -0.33259E-03   -0.39743E-04 42360   0.276E-01    0.697E-02
DAV:  32    -0.565785820169E+03   -0.29935E-03   -0.74219E-04 53790   0.311E-01    0.503E-02
DAV:  33    -0.565786014919E+03   -0.19475E-03   -0.45232E-04 43890   0.146E-01    0.500E-02
DAV:  34    -0.565786201715E+03   -0.18680E-03   -0.56202E-04 47820   0.127E-01    0.538E-02
DAV:  35    -0.565786393489E+03   -0.19177E-03   -0.58650E-04 45180   0.280E-01    0.319E-02
DAV:  36    -0.565786545726E+03   -0.15224E-03   -0.50852E-04 44805   0.173E-01    0.366E-02
DAV:  37    -0.565786744019E+03   -0.19829E-03   -0.89012E-04 47175   0.195E-01    0.270E-02
DAV:  38    -0.565786910413E+03   -0.16639E-03   -0.90506E-04 49860   0.140E-01    0.238E-02
DAV:  39    -0.565786941968E+03   -0.31554E-04   -0.21517E-04 40920   0.972E-02    0.180E-02
DAV:  40    -0.565786993409E+03   -0.51442E-04   -0.11890E-04 35865   0.799E-02    0.139E-02
DAV:  41    -0.565787042060E+03   -0.48651E-04   -0.13583E-04 35310   0.837E-02    0.103E-02
DAV:  42    -0.565787085226E+03   -0.43166E-04   -0.11973E-04 35040   0.801E-02    0.858E-03
DAV:  43    -0.565787112282E+03   -0.27056E-04   -0.10520E-04 34290   0.669E-02    0.753E-03
DAV:  44    -0.565787126264E+03   -0.13981E-04   -0.48882E-05 29745   0.625E-02    0.702E-03
DAV:  45    -0.565787144498E+03   -0.18234E-04   -0.46828E-05 29925   0.580E-02    0.640E-03
DAV:  46    -0.565787142796E+03    0.17017E-05   -0.32575E-05 27780   0.553E-02
   1 F= -.56578714E+03 E0= -.56576519E+03  d E =-.438973E-01  mag=    20.3359
```

### The Fermi surface

Counting the electrons on the fine mesh at 300 K puts the Fermi level +6 meV from VASP's. The sheets are:

| Band | Share of the zone filled | States per eV and cell | Speed (10⁶ m/s) | Width (eV) |
| --- | --- | --- | --- | --- |
| 285↑ | 0.990 | 0.364 | 0.099 | 0.70 |
| 286↑ | 0.540 | 1.02 | 0.28 | 0.97 |
| 287↑ | 0.416 | 0.467 | 0.34 | 1.06 |
| 288↑ | 0.203 | 0.823 | 0.29 | 0.76 |
| 289↑ | 0.031 | 0.752 | 0.11 | 0.80 |
| 265↓ | 0.902 | 2.12 | 0.11 | 0.64 |
| 266↓ | 0.462 | 0.665 | 0.27 | 0.66 |
| 267↓ | 0.372 | 0.731 | 0.20 | 0.56 |
| 268↓ | 0.074 | 1.07 | 0.13 | 0.49 |
| 269↓ | 0.008 | 0.277 | 0.085 | 0.40 |

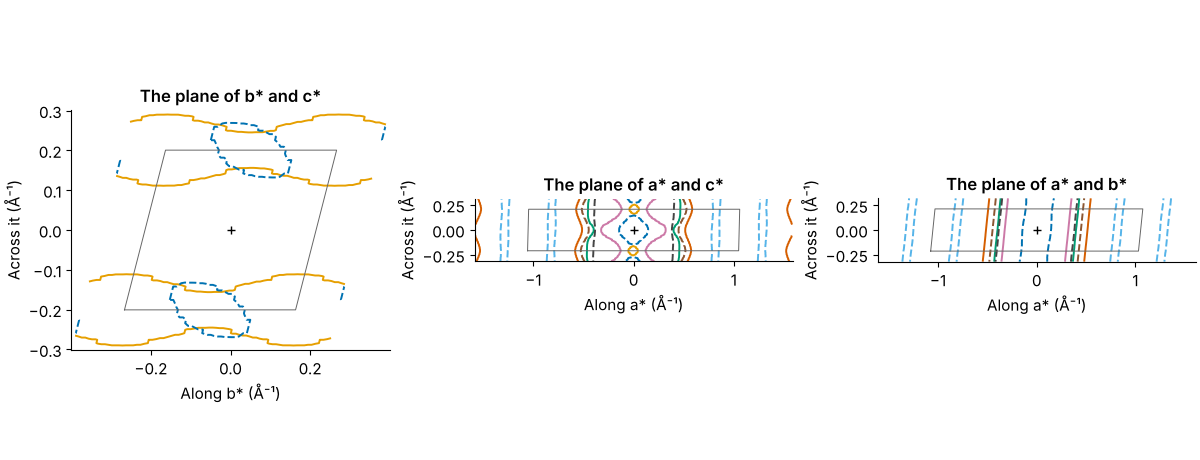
The Fermi surface of NaFeCuO2 (S33), cut by three planes through Γ, which the cross marks. The grey outline is one cell of the reciprocal lattice, whose a*, b* and c* lie along the Cartesian directions (−0.10, −0.99, −0.03), (−0.97, 0.00, −0.25) and (0.00, 0.00, −1.00). Colours tell neighbouring bands apart, and repeat. Dashed lines are those of spin ↓, the minority.

### Conduction

With one time τ between collisions, σ/τ = e² ∑ vv (−∂f/∂E) over a unit volume. At 300 K, in 10¹⁹ S/(m s), it is:

```
    0.107     0.000    -0.364
    0.000     6.332     0.000
   -0.364     0.000     1.467
```

Each principal value gives a plasma energy ħ√(σ/τε₀). With one free path λ instead, σ/λ is the same sum with each term over its speed. In 10¹⁴ S/m² it is:

```
    0.048     0.000    -0.118
    0.000     2.590     0.000
   -0.118     0.000     0.507
```

10 bands cross the Fermi level, with 0.14 states per eV and atom and a root mean square speed of 0.20×10⁶ m/s. The unscreened plasma energies along the principal axes are 0.088, 0.87 and 1.8 eV. The product of the resistivity and the free path is 95×10⁻¹⁶ Ω m², the inverse of the mean σ/λ, which is for grains side by side.

| T (K) | Fermi level (meV) | States per eV and atom | σ/τ (S/(m s)) | σ/τ on the coarser mesh | S (μV/K) | S on the coarser mesh |
| --- | --- | --- | --- | --- | --- | --- |
| 300 | +6 | 0.139 | 2.64×10¹⁹ | 2.67×10¹⁹ | −11.5 | −12.4 |
| 600 | +2 | 0.145 | 2.82×10¹⁹ | 2.70×10¹⁹ | −19.6 | −23.6 |
| 900 | −6 | 0.151 | 2.94×10¹⁹ | 2.66×10¹⁹ | −22.0 | −29.3 |

### Limits

The crystal conducts over twenty times worse along (0.97, 0.00, 0.24) than across it, so band transport hardly applies that way. A mesh twice as coarse, on the same density, changes the mean σ/τ by 1%, and a Fourier series smooths the places where bands cross. Spin–orbit coupling is left out. The time between collisions wasn't calculated, since that needs the coupling to phonons, so no resistivity is predicted. One time for all carriers often gives a metal's Seebeck coefficient the wrong sign.
